# Simulated properties of CaNi5Sn3, polymorph S1

CaNi5Sn3 is treated as an alloy, with no charges. A structure search gave the polymorphs and their orderings their names. “The learned potential” is the interatomic potential of that search. PET-MAD and PET-OMat are open learned potentials, and are named wherever they're used. Our DFT code, like VASP, is a plane-wave DFT code. These logs supplement a report on the compound, whose other calculations supply the inputs that aren't derived here.

S1, an ordered state, as relaxed in r²SCAN+rVV10 with no U, in fractional coordinates:
P-62m; a 8.961, b 8.961, c 4.200, α 90.0, β 90.0, γ 120.0
Ca 2c 0.333 0.667 0.000
Ni 6k 0.835 0.172 0.500
Ni 3f 0.672 0.672 0.000
Ni 1b 0.000 0.000 0.500
Sn 3f 0.000 0.791 0.000
Sn 3g 0.501 0.501 0.500
Ca has 20 neighbours at 3.01–4.20 Å; Ni has 10 to 12 neighbours at 2.51–3.31 Å; Sn has 8 or 10 neighbours at 2.51–3.33 Å (uncounted ones from 3.25, among them Sn).

A calculation below may use another cell or other axes, or relax the structure again.

## Surface energies, cleavage and equilibrium shape of CaNi₅Sn₃, polymorph S1

### Set-up

The slabs are cut from polymorph S1, as DFT relaxed it. Miller indices refer to the conventional P-62m cell with a = 8.961, b = 8.961 and c = 4.200 Å, α = 90.0°, β = 90.0° and γ = 120.0°, and have three indices.

A face's energy γ is what it costs to make a unit of its area, found from a slab with two faces: γ = (E_slab − N e_crystal)/2A, where the slab has N atoms and A is the area of one side. It sets which faces a crystal shows, where it cleaves, and how much small particles or thin films pay for their surface.

The many faces and cuts are ranked first in PET-MAD, an open machine-learned potential trained on r²SCAN, with the D3 dispersion correction added. D3 alone treats Ni as Cu. The faces tried are the lattice's densest planes and those whose planes of atoms lie furthest apart. Each is cut between every two planes of atoms, through a plane whose atoms can be shared between the two sides, and along the path that breaks the weakest bonds, which needn't be flat. Every slab has the crystal's own composition. The lowest cuts are relaxed with their middle held, first in their own symmetry and then after a random shake of 0.1 Å.

### The ranking in PET-MAD

| Face | Spacing of lattice planes (Å) | Widest empty space between planes of atoms (Å) | Faces of its kind, with their opposites |
| --- | --- | --- | --- |
| (100) | 7.76 | 1.28 | 6 |
| (110) | 4.48 | 1.44 | 6 |
| (001) | 4.20 | 2.10 | 2 |
| (101) | 3.69 | 0.61 | 12 |
| (111) | 3.06 | 1.00 | 12 |
| (210) | 2.93 | 0.49 | 12 |
| (201) | 2.85 | 0.46 | 12 |
| (211) | 2.40 | 0.43 | 24 |
| (301) | 2.20 | 0.78 | 12 |
| (310) | 2.15 | 0.36 | 12 |
| (221) | 1.98 | 0.95 | 12 |

For the cuts that were relaxed the program returned the following, with energies in J/m². Each relaxation has at most 90 steps, and a shake is kept only if it gains over 0.02 J/m² and 4%. A result is rejected if an atom moves over 3 Å, atoms come too close, the slab swells by 2.4 Å or its surface energy falls below −0.03 J/m², which may also drop a real reconstruction. Broken bonds are counted for one surface cell, whose area is given. A bond's cutoff is put in the widest gap among that pair's distances in the crystal, between 1.15 and 1.4 times the shortest, which gives 5.53 Å for Ca–Ca, 3.84 Å for Ca–Ni, 3.25 Å for Ni–Ni, 3.21 Å for Ni–Sn and 4.25 Å for Ca–Sn.

| Face | Atoms | Area (Å²) | Like sides | Broken bonds | Largest move (Å) | As cut | Relaxed | Shaken |
| --- | --- | --- | --- | --- | --- | --- | --- | --- |
| (100) | 36 | 37.6 | yes | 4 Ni–Sn, 6 Ca–Sn, 6 Ca–Ni, 2 Ca–Ca | 0.60 | 1.487 | 1.336 | 1.336 |
| (110) | 54 | 65.2 | no | 10 Ni–Sn, 8 Ca–Sn, 2 Ca–Ca, 6 Ca–Ni, 4 Ni–Ni | 0.54 | 1.603 | 1.513 | 1.513 |
| (310) | 90 | 135.7 | no | 18 Ni–Sn, 24 Ca–Ni, 20 Ca–Sn, 6 Ca–Ca | 1.98 | 1.674 | 1.528 | 1.528 |
| (210) | 72 | 99.6 | no | 14 Ni–Sn, 18 Ca–Ni, 14 Ca–Sn, 4 Ca–Ca | 1.97 | 1.720 | 1.530 | 1.530 |
| (110) | 54 | 65.2 | no | 8 Ni–Sn, 12 Ca–Sn, 12 Ca–Ni, 2 Ca–Ca | 0.67 | 1.712 | 1.567 | 1.567 |
| (210) | 72 | 99.6 | no | 12 Ni–Sn, 18 Ca–Sn, 18 Ca–Ni, 4 Ca–Ca | 0.60 | 1.683 | 1.578 | 1.578 |
| (110) | 108 | 130.4 | no | 24 Ni–Sn, 16 Ca–Sn, 4 Ca–Ca, 12 Ca–Ni, 8 Ni–Ni | 0.45 | 1.710 | 1.602 | 1.602 |
| (110) | 54 | 65.2 | no | 12 Ni–Sn, 8 Ca–Sn, 2 Ca–Ca, 6 Ca–Ni, 4 Ni–Ni | 0.46 | 1.714 | 1.602 | 1.602 |
| (100) | 36 | 37.6 | no | 6 Ni–Sn, 6 Ca–Sn, 6 Ca–Ni, 2 Ca–Ca | 0.74 | 1.774 | 1.610 | 1.610 |
| (221) | 90 | 147.8 | no | 22 Ni–Sn, 18 Ca–Sn, 14 Ni–Ni, 16 Ca–Ni, 6 Ca–Ca | 0.85 | 1.782 | 1.643 | 1.643 |
| (001) | 72 | 69.5 | no | 2 Ca–Ca, 6 Ca–Sn, 6 Ca–Ni, 12 Ni–Sn, 6 Ni–Ni | 0.31 | 1.758 | 1.650 | 1.650 |
| (221) | 90 | 147.8 | no | 18 Ca–Sn, 6 Ca–Ca, 14 Ca–Ni, 14 Ni–Ni, 24 Ni–Sn | 0.71 | 1.796 | 1.673 | 1.673 |
| (221) | 180 | 295.5 | no | 34 Ca–Sn, 12 Ca–Ca, 30 Ca–Ni, 28 Ni–Ni, 48 Ni–Sn | 0.72 | 1.812 | 1.682 | 1.682 |
| (221) | 90 | 147.8 | no | 7 Ca–Ca, 17 Ca–Sn, 15 Ca–Ni, 14 Ni–Ni, 24 Ni–Sn | 0.71 | 1.812 | 1.685 | 1.685 |
| (301) | 90 | 132.6 | no | 12 Ni–Ni, 22 Ni–Sn, 15 Ca–Ni, 15 Ca–Sn, 7 Ca–Ca | 0.63 | 1.869 | 1.716 | 1.716 |
| (211) | 72 | 121.5 | no | 20 Ni–Sn, 13 Ca–Sn, 14 Ni–Ni, 11 Ca–Ni, 5 Ca–Ca | 1.02 | 1.875 | 1.719 | 1.719 |
| (211) | 72 | 121.5 | no | 20 Ni–Sn, 13 Ca–Sn, 13 Ni–Ni, 13 Ca–Ni, 5 Ca–Ca | 1.05 | 1.872 | 1.723 | 1.723 |
| (201) | 144 | 205.0 | yes | 24 Ni–Ni, 36 Ni–Sn, 18 Ca–Ni, 18 Ca–Sn, 10 Ca–Ca | 0.60 | 1.882 | 1.731 | 1.731 |
| (201) | 72 | 102.5 | no | 18 Ni–Sn, 9 Ca–Sn, 12 Ni–Ni, 9 Ca–Ni, 5 Ca–Ca | 0.57 | 1.882 | 1.732 | 1.732 |
| (201) | 144 | 205.0 | no | 24 Ni–Ni, 36 Ni–Sn, 18 Ca–Ni, 18 Ca–Sn, 10 Ca–Ca | 0.53 | 1.882 | 1.734 | 1.734 |
| (201) | 144 | 205.0 | yes | 36 Ni–Sn, 18 Ca–Sn, 24 Ni–Ni, 18 Ca–Ni, 10 Ca–Ca | 0.52 | 1.887 | 1.734 | 1.734 |
| (211) | 144 | 242.9 | no | 42 Ni–Sn, 26 Ca–Sn, 28 Ni–Ni, 20 Ca–Ni, 10 Ca–Ca | 0.89 | 1.877 | 1.735 | 1.735 |
| (210) | 144 | 199.1 | no | 32 Ni–Sn, 24 Ca–Sn, 24 Ni–Ni, 16 Ca–Ni, 8 Ca–Ca | 0.61 | 1.857 | 1.738 | 1.738 |
| (210) | 72 | 99.6 | no | 16 Ni–Sn, 12 Ca–Sn, 12 Ni–Ni, 8 Ca–Ni, 4 Ca–Ca | 0.61 | 1.857 | 1.738 | 1.738 |
| (111) | 144 | 190.6 | no | 36 Ni–Sn, 20 Ca–Sn, 20 Ni–Ni, 16 Ca–Ni, 8 Ca–Ca | 1.84 | 1.901 | 1.738 | 1.738 |
| (111) | 72 | 95.3 | no | 18 Ni–Sn, 10 Ca–Sn, 10 Ni–Ni, 8 Ca–Ni, 4 Ca–Ca | 1.84 | 1.901 | 1.738 | 1.738 |
| (211) | 72 | 121.5 | no | 20 Ni–Sn, 13 Ca–Sn, 14 Ni–Ni, 11 Ca–Ni, 5 Ca–Ca | 0.81 | 1.875 | 1.738 | 1.738 |
| (301) | 90 | 132.6 | no | 13 Ni–Ni, 22 Ni–Sn, 15 Ca–Ni, 15 Ca–Sn, 7 Ca–Ca | 0.59 | 1.898 | 1.740 | 1.740 |
| (301) | 90 | 132.6 | no | 24 Ni–Sn, 14 Ni–Ni, 12 Ca–Ni, 14 Ca–Sn, 6 Ca–Ca | 0.61 | 1.898 | 1.755 | 1.755 |
| (310) | 90 | 135.7 | no | 14 Ca–Sn, 4 Ca–Ca, 18 Ca–Ni, 12 Ni–Ni, 24 Ni–Sn | 0.68 | 1.917 | 1.760 | 1.760 |
| (301) | 180 | 265.2 | no | 50 Ni–Sn, 26 Ca–Sn, 28 Ni–Ni, 24 Ca–Ni, 12 Ca–Ca | 0.60 | 1.909 | 1.763 | 1.763 |
| (111) | 72 | 95.3 | no | 16 Ni–Sn, 10 Ni–Ni, 10 Ca–Ni, 10 Ca–Sn, 4 Ca–Ca | 0.41 | 1.908 | 1.767 | 1.767 |
| (310) | 180 | 271.4 | no | 29 Ca–Sn, 9 Ca–Ca, 31 Ca–Ni, 44 Ni–Sn, 30 Ni–Ni | 0.69 | 1.911 | 1.767 | 1.767 |
| (310) | 180 | 271.4 | no | 29 Ca–Sn, 11 Ca–Ca, 31 Ca–Ni, 44 Ni–Sn, 30 Ni–Ni | 0.70 | 1.911 | 1.769 | 1.769 |
| (111) | 72 | 95.3 | no | 10 Ni–Ni, 18 Ni–Sn, 8 Ca–Ni, 10 Ca–Sn, 4 Ca–Ca | 0.66 | 1.900 | 1.777 | 1.777 |
| (101) | 72 | 79.1 | no | 18 Ni–Sn, 7 Ca–Sn, 6 Ni–Ni, 7 Ca–Ni, 3 Ca–Ca | 1.97 | 2.015 | 1.781 | 1.781 |
| (111) | 144 | 190.6 | no | 36 Ni–Sn, 20 Ca–Sn, 20 Ni–Ni, 16 Ca–Ni, 8 Ca–Ca | 0.69 | 1.902 | 1.783 | 1.783 |
| (101) | 72 | 79.1 | no | 4 Ca–Ca, 8 Ca–Sn, 8 Ca–Ni, 14 Ni–Sn, 9 Ni–Ni | 0.44 | 1.958 | 1.792 | 1.792 |
| (101) | 72 | 79.1 | no | 7 Ca–Ni, 9 Ni–Ni, 16 Ni–Sn, 7 Ca–Sn, 3 Ca–Ca | 2.43 | 2.018 | 1.798 | 1.798 |
| (211) | 72 | 121.5 | no | 20 Ni–Sn, 16 Ca–Sn, 10 Ni–Ni, 16 Ca–Ni, 6 Ca–Ca | 0.67 | 1.945 | 1.804 | 1.804 |
| (101) | 144 | 158.1 | no | 14 Ca–Ni, 15 Ni–Ni, 34 Ni–Sn, 14 Ca–Sn, 6 Ca–Ca | 1.93 | 2.017 | 1.807 | 1.807 |
| (301) | 90 | 132.6 | no | 6 Ni–Ni, 24 Ni–Sn, 21 Ca–Ni, 7 Ca–Ca, 19 Ca–Sn | 0.85 | 1.981 | 1.838 | 1.838 |
| (101) | 72 | 79.1 | no | 6 Ni–Ni, 16 Ni–Sn, 9 Ca–Ni, 9 Ca–Sn, 3 Ca–Ca | 0.44 | 1.984 | 1.841 | 1.841 |
| (221) | 90 | 147.8 | no | 24 Ni–Sn, 22 Ca–Sn, 10 Ni–Ni, 22 Ca–Ni, 6 Ca–Ca | 0.72 | 1.974 | 1.842 | 1.842 |
| (201) | 72 | 102.5 | no | 6 Ni–Ni, 20 Ni–Sn, 15 Ca–Ni, 5 Ca–Ca, 13 Ca–Sn | 0.83 | 2.024 | 1.857 | 1.857 |
| (101) | 144 | 158.1 | yes | 28 Ni–Sn, 16 Ca–Sn, 22 Ni–Ni, 16 Ca–Ni, 8 Ca–Ca | 0.89 | 2.064 | 1.877 | 1.877 |
| (100) | 36 | 37.6 | no | 6 Ni–Sn, 5 Ni–Ni, 5 Ca–Ni, 5 Ca–Sn, 1 Ca–Ca | 0.33 | 2.032 | 1.885 | 1.885 |
| (101) | 72 | 79.1 | no | 16 Ni–Sn, 9 Ca–Sn, 6 Ni–Ni, 9 Ca–Ni, 3 Ca–Ca | 0.47 | 2.046 | 1.889 | 1.889 |
| (301) | 90 | 132.6 | no | 24 Ni–Sn, 21 Ca–Sn, 6 Ni–Ni, 21 Ca–Ni, 7 Ca–Ca | 0.81 | 2.043 | 1.913 | 1.913 |
| (100) | 36 | 37.6 | yes | 8 Ni–Sn, 6 Ca–Sn, 6 Ca–Ni, 2 Ca–Ca | 0.37 | 2.059 | 1.918 | 1.918 |
| (201) | 72 | 102.5 | no | 20 Ni–Sn, 15 Ca–Sn, 6 Ni–Ni, 15 Ca–Ni, 5 Ca–Ca | 0.75 | 2.102 | 1.934 | 1.925 |

A face's best cut is its lowest, though a tie within 5% goes to one with like sides, and then to the one with fewest atoms. The whole ranking took 12 minutes on a machine with 16 CPU cores.

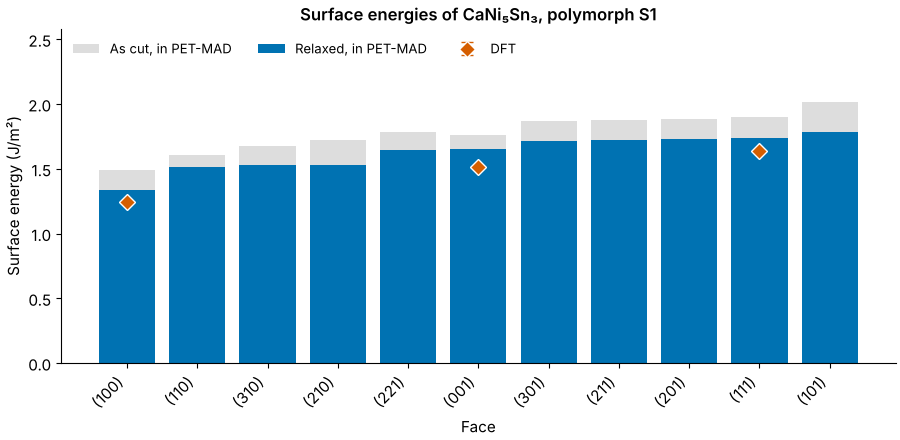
The energy of each face's best cut, before and after relaxing in PET-MAD, and in DFT for the faces that were run there, with their numerical errors where those are larger than the markers.

### The equilibrium shape

By Wulff's construction, the shape of least surface energy for its volume has each face at a distance from the centre in proportion to its γ. A face whose plane lies outside the others' doesn't appear. Where a slab's sides differ, both get their mean energy.

| Face | γ (J/m²) | Share of the area |
| --- | --- | --- |
| (100) | 1.336 | 47% |
| (110) | 1.513 | 2% |
| (310) | 1.528 | none |
| (210) | 1.530 | none |
| (221) | 1.643 | 13% |
| (001) | 1.650 | 10% |
| (301) | 1.716 | under 1% |
| (211) | 1.719 | 2% |
| (201) | 1.731 | 9% |
| (111) | 1.738 | 10% |
| (101) | 1.781 | 6% |

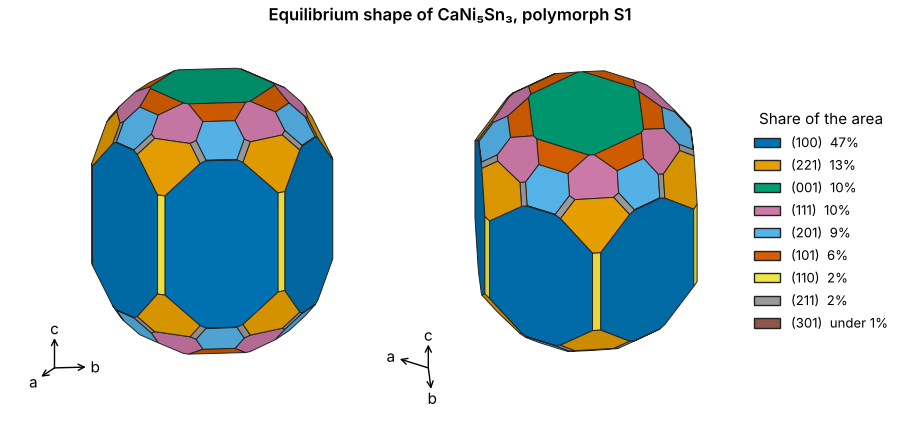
The equilibrium shape by Wulff's construction from PET-MAD's surface energies, seen from two directions. Faces that symmetry makes equal share a colour with their opposites, and the arrows are the cell's edges.

The mean over the area is Σ share × γ = 1.523 J/m², and the faces' spread about it is 12% of that. With the distances in units of γ, the shape has an area of 34.32 and a volume of 17.42, so its shape factor A/V^(2/3) is 5.11, against (36π)^(1/3) = 4.84 for a sphere. The crystal has 16.23 Å³ an atom, so a particle whose volume is that of a cube of side L has a surface energy per atom of 95.03 meV/Å² × 5.11 × 16.23 Å³/L, which is 158 meV for 5 nm, 39 meV for 20 nm and 8 meV for 100 nm.

### Slabs in DFT

The faces (100), (001) and (111) are calculated in r²SCAN+rVV10, in VASP with a 600 eV cutoff. As it is calculated here, without spin or U, the crystal is a metal, so its levels are smeared by a Gaussian of 0.1 eV, and the energies used are energy(sigma->0). Each run starts from PET-MAD's slab. After each DFT point, the next geometry is the least of PET-MAD's energy with its slope corrected to DFT's forces, within 0.2 Å.

#### The (100) face

The slab has 36 atoms in 2 repeats of the crystal, and as cut is 15.5 Å thick between its outermost atoms, with 15.0 Å of vacuum. Its surface cell is 4.200 by 8.961 Å at 90.0°, with an area of 37.63 Å², and its k-mesh is 12×6×1. The cut breaks 4 Ni–Sn bonds, 6 Ca–Sn bonds, 6 Ca–Ni bonds and 2 Ca–Ca bonds in each surface cell. A symmetry turns one side into the other, so the slab has no dipole. The 14 atoms nearest the middle are held.

The crystal itself is calculated first, in a cell with the same surface vectors and a 12×6×7 mesh, so that errors of the mesh cancel. VASP printed:

```
  FREE ENERGIE OF THE ION-ELECTRON SYSTEM (eV)
  ---------------------------------------------------
  free  energy   TOTEN  =      -298.31467707 eV

  energy  without entropy=     -298.26643301  energy(sigma->0) =     -298.29055504

 POSITION                                       TOTAL-FORCE (eV/Angst)
 -----------------------------------------------------------------------------------
      0.00000      4.48055      5.81319         0.000000     -0.000000      0.000000
      0.00000      8.96109      3.22634         0.000000     -0.000000      0.000000
      2.09986      2.23414      1.97240        -0.000000     -0.019612     -0.008020
      2.09986      8.92996      5.78813         0.000000      0.016751     -0.012974
      2.09986      6.75807      1.91849         0.000000      0.002860      0.020994
      2.09986     11.23862      7.12104        -0.000000      0.002860     -0.020994
      2.09986      4.44942      3.25139        -0.000000      0.016751      0.012974
      2.09986      6.71469      7.06713        -0.000000     -0.019612      0.008020
      0.00000      7.49279      5.85685         0.000000      0.021006      0.036383
      0.00000      3.01223      3.18267        -0.000000      0.021006     -0.036383
      0.00000      7.41715      0.63950         0.000000     -0.042011      0.000000
      2.09986      4.48055      0.63950         0.000000     -0.000000      0.000000
      0.00000      9.89809      6.77708        -0.000000     -0.032260      0.055877
      0.00000      5.41756      2.26245        -0.000000     -0.032260     -0.055877
      0.00000      2.60652      0.63950         0.000000      0.064521      0.000000
      2.09986      6.72350      4.52440         0.000000     -0.018156     -0.031447
      2.09986      8.95573      0.63950         0.000000      0.036312      0.000000
      2.09986     11.20404      4.51512         0.000000     -0.018156      0.031447
 -----------------------------------------------------------------------------------
    total drift:                                0.000000      0.274714      0.131220
```

Its 18 atoms have −298.2906 eV, or −16.57170 eV each, and its largest force is 0.065 eV/Å. Those leftover forces are taken off the slab's, and the work that they do is added back to its energy, so that only the face moves the atoms.

The slab's point 1:

```
       N       E                     dE             d eps       ncg     rms          rms(c)
DAV:   1    -0.591812859806E+03   -0.59181E+03   -0.11089E+01 34140   0.528E+01    0.123E+01
DAV:   2    -0.593563417286E+03   -0.17506E+01   -0.14244E+01 27345   0.119E+02    0.201E+01
DAV:   3    -0.590822544446E+03    0.27409E+01   -0.62894E+00 28515   0.748E+01    0.629E+00
DAV:   4    -0.590709803890E+03    0.11274E+00   -0.96397E-01 35205   0.198E+01    0.272E+00
DAV:   5    -0.590700751042E+03    0.90528E-02   -0.32043E-01 34965   0.114E+01    0.184E+00
DAV:   6    -0.590699500241E+03    0.12508E-02   -0.12154E-01 30615   0.756E+00    0.134E+00
DAV:   7    -0.590703199972E+03   -0.36997E-02   -0.98987E-02 35730   0.701E+00    0.135E+00
DAV:   8    -0.590701383432E+03    0.18165E-02   -0.53118E-02 33120   0.552E+00    0.100E+00
DAV:   9    -0.590699118557E+03    0.22649E-02   -0.22628E-02 35310   0.369E+00    0.470E-01
DAV:  10    -0.590699631932E+03   -0.51338E-03   -0.92156E-03 35865   0.222E+00    0.382E-01
DAV:  11    -0.590699537570E+03    0.94362E-04   -0.63364E-03 35520   0.187E+00    0.191E-01
DAV:  12    -0.590699940338E+03   -0.40277E-03   -0.22083E-03 33900   0.113E+00    0.138E-01
DAV:  13    -0.590700180794E+03   -0.24046E-03   -0.75535E-04 31395   0.645E-01    0.974E-02
DAV:  14    -0.590700383843E+03   -0.20305E-03   -0.60330E-04 32415   0.417E-01    0.124E-01
DAV:  15    -0.590701310628E+03   -0.92679E-03   -0.80274E-04 32070   0.596E-01    0.660E-02
DAV:  16    -0.590701689559E+03   -0.37893E-03   -0.26415E-04 29865   0.264E-01    0.397E-02
DAV:  17    -0.590702234957E+03   -0.54540E-03   -0.25353E-04 27105   0.288E-01    0.448E-02
DAV:  18    -0.590702641971E+03   -0.40701E-03   -0.16343E-04 25125   0.266E-01    0.204E-02
DAV:  19    -0.590702945301E+03   -0.30333E-03   -0.16763E-04 25395   0.150E-01    0.206E-02
DAV:  20    -0.590703345201E+03   -0.39990E-03   -0.46746E-04 28935   0.138E-01    0.229E-02
DAV:  21    -0.590703538535E+03   -0.19333E-03   -0.10409E-04 18330   0.120E-01    0.127E-02
DAV:  22    -0.590703580524E+03   -0.41989E-04   -0.19859E-04 22815   0.999E-02    0.130E-02
DAV:  23    -0.590703536037E+03    0.44487E-04   -0.44182E-05 15570   0.942E-02    0.935E-03
DAV:  24    -0.590703608944E+03   -0.72907E-04   -0.29648E-05 15885   0.548E-02    0.778E-03
DAV:  25    -0.590703589811E+03    0.19133E-04   -0.72397E-05 18570   0.534E-02    0.617E-03
DAV:  26    -0.590703649986E+03   -0.60175E-04   -0.12976E-05 14205   0.640E-02    0.665E-03
DAV:  27    -0.590703700656E+03   -0.50671E-04   -0.29486E-05 15585   0.461E-02    0.575E-03
DAV:  28    -0.590703737010E+03   -0.36353E-04   -0.74164E-06 13695   0.485E-02    0.429E-03
DAV:  29    -0.590703778057E+03   -0.41048E-04   -0.87869E-06 13785   0.308E-02    0.267E-03
DAV:  30    -0.590703804206E+03   -0.26149E-04   -0.88713E-06 13785   0.398E-02    0.184E-03
DAV:  31    -0.590703819050E+03   -0.14844E-04   -0.58172E-06 13410   0.290E-02    0.114E-03
DAV:  32    -0.590703830935E+03   -0.11885E-04   -0.54089E-06 12840   0.315E-02    0.141E-03
DAV:  33    -0.590703839971E+03   -0.90359E-05   -0.55807E-06 12690   0.269E-02
   1 F= -.59070384E+03 E0= -.59064463E+03  d E =-.118411E+00

  FREE ENERGIE OF THE ION-ELECTRON SYSTEM (eV)
  ---------------------------------------------------
  free  energy   TOTEN  =      -590.70383997 eV

  energy  without entropy=     -590.58542850  energy(sigma->0) =     -590.64463423

 POSITION                                       TOTAL-FORCE (eV/Angst)
 -----------------------------------------------------------------------------------
      0.00000      4.61690      8.92838         0.000000      0.013846     -0.095817
      0.00000      4.48055     13.97247        -0.000000     -0.001554     -0.038094
      0.00000      0.00000     16.55932        -0.000000     -0.001554      0.038094
      0.00000      0.13635     21.60340         0.000000      0.013846      0.095817
      2.09986      8.88459      9.08767        -0.000000     -0.001067     -0.067488
      0.00000      7.56745      8.81754         0.000000      0.033916      0.206810
      2.09986      6.64098     10.07983         0.000000      0.214797     -0.009001
      2.09986      2.21432     10.18516        -0.000000      0.056093     -0.045942
      0.00000      2.89774     11.32322         0.000000     -0.102597      0.118928
      2.09986      8.95759     11.47552         0.000000      0.003137     -0.074807
      2.09986      2.27753     12.66462        -0.000000     -0.079203     -0.002903
      2.09986      6.71469     12.71853         0.000000      0.009092     -0.037477
      0.00000      7.49278     13.92880        -0.000000      0.013872     -0.059160
      2.09986      8.92996     13.99752         0.000000     -0.052609      0.157473
      2.09986      4.44942     16.53427         0.000000     -0.052609     -0.157473
      0.00000      3.01224     16.60298         0.000000      0.013872      0.059160
      2.09986      2.23414     17.81326         0.000000      0.009092      0.037477
      2.09986      6.75807     17.86717        -0.000000     -0.079203      0.002903
      0.00000      7.37828     19.20857         0.000000     -0.102597     -0.118928
      2.09986      4.47705     19.05626        -0.000000      0.003137      0.074807
      2.09986      6.69487     20.34662        -0.000000      0.056093      0.045942
      2.09986      2.16044     20.45196        -0.000000      0.214797      0.009001
      0.00000      3.08691     21.71424        -0.000000      0.033916     -0.206810
      2.09986      4.40404     21.44411         0.000000     -0.001067      0.067488
      2.09986      6.86948      7.52568         0.000000     -0.061462     -0.000295
      0.00000      1.23138      9.23517         0.000000     -0.162642      0.172780
      2.09986      4.46961     11.42834        -0.000000      0.054540     -0.055258
      0.00000      7.23133     11.34603        -0.000000     -0.019589      0.001505
      0.00000      0.93701     13.00858        -0.000000      0.109971     -0.293466
      2.09986      6.72350     15.26125         0.000000     -0.028543      0.017013
      2.09986      2.24295     15.27053         0.000000     -0.028543     -0.017013
      0.00000      5.41755     17.52321        -0.000000      0.109971      0.293466
      2.09986      8.95016     19.10345        -0.000000      0.054540      0.055258
      0.00000      2.75079     19.18575        -0.000000     -0.019589     -0.001505
      0.00000      5.71193     21.29662         0.000000     -0.162642     -0.172780
      2.09986      2.38893     23.00610         0.000000     -0.061462      0.000295
 -----------------------------------------------------------------------------------
    total drift:                                0.000000      0.003497      0.000003
```

The slab's point 2, which is its lowest:

```
       N       E                     dE             d eps       ncg     rms          rms(c)
DAV:   1    -0.534752633521E+03   -0.53475E+03   -0.24633E+03 27240   0.125E+03    0.294E+01
DAV:   2    -0.586873318837E+03   -0.52121E+02   -0.53345E+02 36780   0.166E+02    0.167E+01
DAV:   3    -0.591176265376E+03   -0.43029E+01   -0.60164E+01 33165   0.173E+02    0.162E+01
DAV:   4    -0.590612116187E+03    0.56415E+00   -0.13610E+01 34860   0.775E+01    0.630E+00
DAV:   5    -0.590762198157E+03   -0.15008E+00   -0.28158E+00 35280   0.311E+01    0.473E+00
DAV:   6    -0.590792027410E+03   -0.29829E-01   -0.71245E-01 32460   0.156E+01    0.406E+00
DAV:   7    -0.590801309434E+03   -0.92820E-02   -0.21305E-01 36300   0.661E+00    0.374E+00
DAV:   8    -0.590792284107E+03    0.90253E-02   -0.48617E-02 32835   0.524E+00    0.325E+00
DAV:   9    -0.590768982084E+03    0.23302E-01   -0.54708E-02 32025   0.688E+00    0.200E+00
DAV:  10    -0.590767025399E+03    0.19567E-02   -0.75360E-02 31215   0.841E+00    0.990E-01
DAV:  11    -0.590776813208E+03   -0.97878E-02   -0.95102E-02 34980   0.286E+00    0.917E-01
DAV:  12    -0.590777912778E+03   -0.10996E-02   -0.11291E-02 34410   0.138E+00    0.905E-01
DAV:  13    -0.590779004162E+03   -0.10914E-02   -0.23667E-03 33525   0.612E-01    0.929E-01
DAV:  14    -0.590780441067E+03   -0.14369E-02   -0.26205E-03 33135   0.119E+00    0.994E-01
DAV:  15    -0.590780458819E+03   -0.17752E-04   -0.96933E-03 29940   0.243E+00    0.974E-01
DAV:  16    -0.590782409124E+03   -0.19503E-02   -0.11216E-02 32295   0.229E+00    0.959E-01
DAV:  17    -0.590785743804E+03   -0.33347E-02   -0.99096E-03 36165   0.121E+00    0.101E+00
DAV:  18    -0.590783107306E+03    0.26365E-02   -0.25591E-03 34050   0.101E+00    0.892E-01
DAV:  19    -0.590780600477E+03    0.25068E-02   -0.21402E-03 32010   0.129E+00    0.727E-01
DAV:  20    -0.590781850782E+03   -0.12503E-02   -0.28995E-03 30000   0.133E+00    0.691E-01
DAV:  21    -0.590780334752E+03    0.15160E-02   -0.23859E-03 34290   0.551E-01    0.623E-01
DAV:  22    -0.590778389714E+03    0.19450E-02   -0.10879E-03 30075   0.569E-01    0.514E-01
DAV:  23    -0.590776688362E+03    0.17014E-02   -0.10695E-03 30180   0.560E-01    0.393E-01
DAV:  24    -0.590775418849E+03    0.12695E-02   -0.11276E-03 32100   0.574E-01    0.266E-01
DAV:  25    -0.590774965456E+03    0.45339E-03   -0.69767E-04 33570   0.359E-01    0.190E-01
DAV:  26    -0.590774859540E+03    0.10592E-03   -0.80987E-05 21330   0.193E-01    0.170E-01
DAV:  27    -0.590774279425E+03    0.58011E-03   -0.14098E-03 28035   0.814E-01    0.252E-02
DAV:  28    -0.590774318361E+03   -0.38936E-04   -0.68503E-04 34095   0.231E-01    0.282E-02
DAV:  29    -0.590774340362E+03   -0.22001E-04   -0.92956E-05 23340   0.123E-01    0.196E-02
DAV:  30    -0.590774346639E+03   -0.62771E-05   -0.14194E-05 14265   0.444E-02
   1 F= -.59077435E+03 E0= -.59072043E+03  d E =-.107835E+00

  FREE ENERGIE OF THE ION-ELECTRON SYSTEM (eV)
  ---------------------------------------------------
  free  energy   TOTEN  =      -590.77434664 eV

  energy  without entropy=     -590.66651189  energy(sigma->0) =     -590.72042927

 POSITION                                       TOTAL-FORCE (eV/Angst)
 -----------------------------------------------------------------------------------
      0.00000      4.53695      8.88669        -0.000000      0.018791     -0.031502
      0.00000      4.48055     13.97247        -0.000000      0.005598     -0.023502
      0.00000      0.00000     16.55932        -0.000000      0.005598      0.023502
      0.00000      0.05641     21.64510        -0.000000      0.018791      0.031502
      2.09986      8.86518      9.02611         0.000000     -0.043101     -0.029472
      0.00000      7.52257      8.85792        -0.000000      0.014918      0.038225
      2.09986      6.67837     10.09687         0.000000     -0.014372      0.007828
      2.09986      2.24168     10.18422        -0.000000     -0.020716      0.036774
      0.00000      2.91515     11.36692         0.000000     -0.021076     -0.028566
      2.09986      0.00190     11.44117        -0.000000     -0.006647     -0.024450
      2.09986      2.27753     12.66462         0.000000     -0.006864      0.068154
      2.09986      6.71469     12.71853        -0.000000     -0.002322      0.059645
      0.00000      7.49278     13.92880        -0.000000      0.029851      0.009213
      2.09986      8.92996     13.99752        -0.000000     -0.049527      0.080166
      2.09986      4.44942     16.53427         0.000000     -0.049527     -0.080166
      0.00000      3.01224     16.60298        -0.000000      0.029851     -0.009213
      2.09986      2.23414     17.81326         0.000000     -0.002322     -0.059645
      2.09986      6.75807     17.86717         0.000000     -0.006864     -0.068154
      0.00000      7.39569     19.16487         0.000000     -0.021076      0.028566
      2.09986      4.48244     19.09061        -0.000000     -0.006647      0.024450
      2.09986      6.72223     20.34757         0.000000     -0.020716     -0.036774
      2.09986      2.19783     20.43491         0.000000     -0.014372     -0.007828
      0.00000      3.04202     21.67386        -0.000000      0.014918     -0.038225
      2.09986      4.38463     21.50568         0.000000     -0.043101      0.029472
      2.09986      6.79473      7.55169         0.000000     -0.032249     -0.047137
      0.00000      1.12901      9.42361         0.000000      0.058505     -0.051895
      2.09986      4.47829     11.41057         0.000000      0.003992      0.025812
      0.00000      7.17937     11.37463        -0.000000      0.047916     -0.006581
      0.00000      0.93701     13.00858        -0.000000      0.052038     -0.230715
      2.09986      6.72350     15.26125         0.000000     -0.034734      0.024870
      2.09986      2.24295     15.27053         0.000000     -0.034734     -0.024870
      0.00000      5.41755     17.52321        -0.000000      0.052038      0.230715
      2.09986      8.95884     19.12121        -0.000000      0.003992     -0.025812
      0.00000      2.69882     19.15716        -0.000000      0.047916      0.006581
      0.00000      5.60955     21.10818        -0.000000      0.058505      0.051895
      2.09986      2.31418     22.98009         0.000000     -0.032249      0.047137
 -----------------------------------------------------------------------------------
    total drift:                                0.000000     -0.056717      0.000200
```

The whole job in r²SCAN+rVV10, with the crystal's run, took 165 minutes on a machine with 60 CPU cores. For each point the relaxation's driver returned the following. Its force is the largest on a free atom, after the crystal's are taken off.

| Point | Energy (eV) | Work added back (eV) | Largest force (eV/Å) | Surface energy (J/m²) | Expected further fall (J/m²) | Electronic cycles |
| --- | --- | --- | --- | --- | --- | --- |
| 1 | −590.6446 | −0.0299 | 0.251 | 1.2573 | 0.0187 | 33 |
| 2 | −590.7204 | −0.0351 | 0.096 | 1.2401 | 0.0019 | 30 |

At the lowest point, γ = (E_slab + W − N e_crystal)/2A = (−590.7204 + (−0.0351) − 36 × (−16.57170))/(2 × 37.63) = 0.07740 eV/Å², or 1.240 J/m². PET-MAD gave 1.336. The largest force on a held atom is 0.24 eV/Å. The relaxation ends here, since a further step is expected to gain under 0.004 J/m².

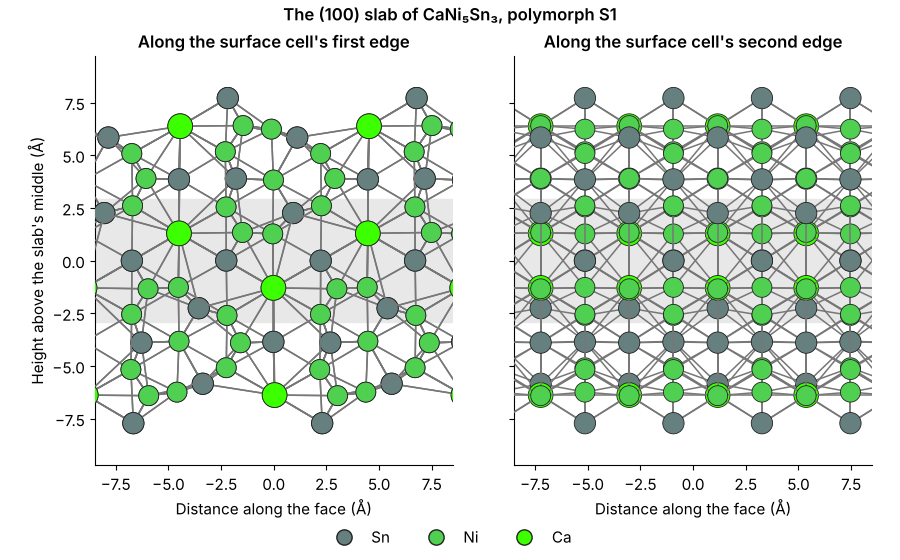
The (100) slab at its lowest point in DFT, seen edge on from two directions, with vacuum above and below. The grey band spans the atoms that were held where the crystal has them.

To test the thickness, the same cut is relaxed in PET-MAD with more repeats and a deeper skin of free atoms, in the cut's own symmetry. It returned:

| Atoms | Thickness (Å) | Energy (eV) | Crystal's energy per atom (eV) | γ (J/m²) |
| --- | --- | --- | --- | --- |
| 36 | 15.51 | −197.0646 | −5.648350 | 1.3359 |
| 54 | 23.27 | −298.7545 | −5.648350 | 1.3318 |
| 72 | 31.03 | −400.4246 | −5.648350 | 1.3318 |

Once relaxed it has Sn outermost. The atom that moved most is Sn 26, by 0.39 Å. The atoms are numbered in the order of VASP's output. In the table x and y lie in the face and z is the height above the slab's middle, all in Å. The move is from the atom's place in the crystal, and a positive outward move is away from the middle. Neighbours are counted out to the bonds' cutoffs.

| Atom | x | y | z | Move | Outward | Neighbours in the crystal, as cut and relaxed |
| --- | --- | --- | --- | --- | --- | --- |
| Ca 1 | 0.000 | 4.537 | −6.379 | 0.104 | −0.088 | 23, 15, 15 |
| Ca 2 | 0.000 | 4.481 | −1.293 | held |  | 23, 23, 23 |
| Ca 3 | 0.000 | 0.000 | 1.293 | held |  | 23, 23, 23 |
| Ca 4 | 0.000 | 0.056 | 6.379 | 0.104 | −0.088 | 23, 15, 15 |
| Ni 5 | 2.100 | 8.865 | −6.240 | 0.261 | −0.252 | 11, 8, 8 |
| Ni 6 | 0.000 | 7.523 | −6.408 | 0.034 | −0.015 | 10, 9, 9 |
| Ni 7 | 2.100 | 6.678 | −5.169 | 0.057 | −0.044 | 11, 11, 11 |
| Ni 8 | 2.100 | 2.242 | −5.082 | 0.085 | −0.078 | 11, 10, 10 |
| Ni 9 | 0.000 | 2.915 | −3.899 | 0.028 | +0.019 | 10, 10, 10 |
| Ni 10 | 2.100 | 0.002 | −3.825 | 0.056 | −0.056 | 12, 12, 12 |
| Ni 11 | 2.100 | 2.278 | −2.601 | held |  | 11, 11, 11 |
| Ni 12 | 2.100 | 6.715 | −2.547 | held |  | 11, 11, 11 |
| Ni 13 | 0.000 | 7.493 | −1.337 | held |  | 10, 10, 10 |
| Ni 14 | 2.100 | 8.930 | −1.268 | held |  | 11, 11, 11 |
| Ni 15 | 2.100 | 4.449 | 1.268 | held |  | 11, 11, 11 |
| Ni 16 | 0.000 | 3.012 | 1.337 | held |  | 10, 10, 10 |
| Ni 17 | 2.100 | 2.234 | 2.547 | held |  | 11, 11, 11 |
| Ni 18 | 2.100 | 6.758 | 2.601 | held |  | 11, 11, 11 |
| Ni 19 | 0.000 | 7.396 | 3.899 | 0.028 | +0.019 | 10, 10, 10 |
| Ni 20 | 2.100 | 4.482 | 3.825 | 0.056 | −0.056 | 12, 12, 12 |
| Ni 21 | 2.100 | 6.722 | 5.082 | 0.085 | −0.078 | 11, 10, 10 |
| Ni 22 | 2.100 | 2.198 | 5.169 | 0.057 | −0.044 | 11, 11, 11 |
| Ni 23 | 0.000 | 3.042 | 6.408 | 0.034 | −0.015 | 10, 9, 9 |
| Ni 24 | 2.100 | 4.385 | 6.240 | 0.261 | −0.252 | 11, 8, 8 |
| Sn 25 | 2.100 | 6.795 | −7.714 | 0.083 | −0.042 | 10, 6, 6 |
| Sn 26 | 0.000 | 1.129 | −5.842 | 0.390 | +0.339 | 10, 9, 9 |
| Sn 27 | 2.100 | 4.478 | −3.855 | 0.025 | −0.025 | 10, 10, 10 |
| Sn 28 | 0.000 | 7.179 | −3.891 | 0.093 | +0.011 | 10, 10, 10 |
| Sn 29 | 0.000 | 0.937 | −2.257 | held |  | 10, 10, 10 |
| Sn 30 | 2.100 | 6.723 | −0.005 | held |  | 10, 10, 10 |
| Sn 31 | 2.100 | 2.243 | 0.005 | held |  | 10, 10, 10 |
| Sn 32 | 0.000 | 5.418 | 2.257 | held |  | 10, 10, 10 |
| Sn 33 | 2.100 | 8.959 | 3.855 | 0.025 | −0.025 | 10, 10, 10 |
| Sn 34 | 0.000 | 2.699 | 3.891 | 0.093 | +0.011 | 10, 10, 10 |
| Sn 35 | 0.000 | 5.610 | 5.842 | 0.390 | +0.339 | 10, 9, 9 |
| Sn 36 | 2.100 | 2.314 | 7.714 | 0.083 | −0.042 | 10, 6, 6 |

These are the cut slab's bonds that have an atom within 2 Å of the outermost ones, with the same pairs of atoms after relaxing.

| Bond | Count | Mean and range as cut (Å) | Relaxed (Å) |
| --- | --- | --- | --- |
| Ca–Ca | 4 | 4.687 (4.20 to 5.17) | 4.643 (4.20 to 5.09) |
| Ca–Ni | 12 | 3.213 (3.01 to 3.31) | 3.193 (2.96 to 3.37) |
| Ni–Ni | 14 | 2.574 (2.55 to 2.67) | 2.517 (2.42 to 2.61) |
| Ni–Sn | 26 | 2.593 (2.51 to 2.81) | 2.632 (2.46 to 3.12) |
| Ca–Sn | 12 | 3.445 (3.33 to 3.67) | 3.394 (3.28 to 3.63) |

The surface stress f is the face's pull on the crystal along it. VASP printed these stresses for the slab's lowest point and then for the crystal, where a negative one is tension. x and y are those of the coordinates above, in which the surface cell's edges are (4.200, 0.000) and (0.000, 8.961) Å.

```
  Direction    XX          YY          ZZ          XY          YZ          ZX
  in kB     -13.68656   -15.14348    -8.29752     0.00000     0.00000     0.00000

  Direction    XX          YY          ZZ          XY          YZ          ZX
  in kB     -22.87972   -20.40208   -20.40209     0.00000    -0.00000    -0.00000
```

With the slab's cell of 1149.0 Å³, and the 584.1 Å³ that its atoms fill in the crystal, f = −0.01 (σ_slab V_slab − σ_crystal V_crystal)/2A in N/m. So f_xx = −0.01 × (−13.687 × 1149.0 − (−22.880) × 584.1)/(2 × 37.63) = 0.31 N/m, and likewise f_yy = 0.73 and f_xy = 0.00. Its principal values are 0.31 and 0.73 N/m. A positive value means that the face would shrink, and each is the mean of the slab's two sides.

At point 1, one step from the lowest, the slab's stress was:

```
  Direction    XX          YY          ZZ          XY          YZ          ZX
  in kB     -14.74411   -15.14611   -10.65139     0.00000     0.00000     0.00000
```

That step changes a principal value by at most 0.16 N/m.

The error bar of this face's principal stresses, in N/m, is 0.161 for the last step. It leaves out the mesh, the thickness and the held atoms.

By Tersoff and Hamann's rule, an STM's current follows the density of the states between the Fermi level and the bias, at the tip. The tip is set to follow the density that those states have on average 2.5 Å above the outermost atom, or 8 times their largest near 5 Å if that is more. From VASP's partial densities the program returned:

| States | Window on the slab's zero (eV) | Levels in it | Density followed (e/Å³) | Lowest and highest tip (Å) | Corrugation (Å) |
| --- | --- | --- | --- | --- | --- |
| filled | 1.17 to 1.67 | 195 | 2.41e−04 | 0.98 and 3.12 | 2.14 |
| empty | 1.67 to 2.17 | 134 | 2.53e−04 | 1.14 and 3.13 | 1.99 |

The tip is kept between −2.0 and 5 Å. An image that rests on few levels depends on the k-mesh.

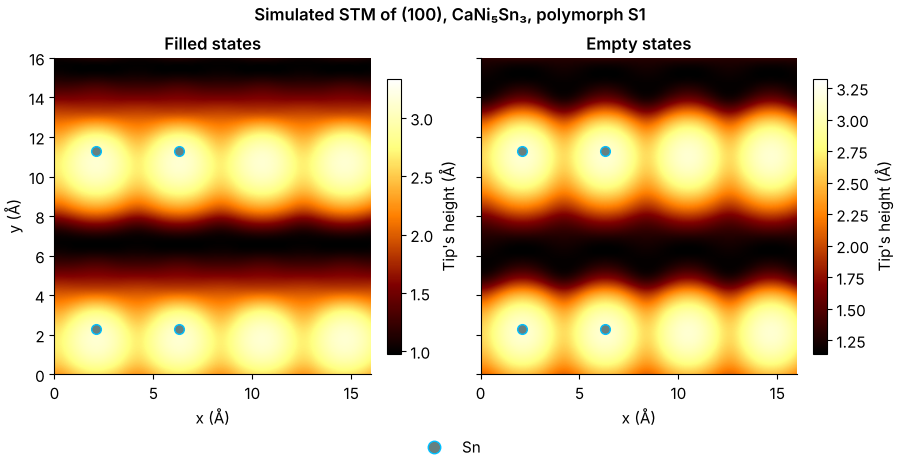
The (100) slab's upper side in a simulated constant-current STM, from its filled and empty states within 0.5 eV of the Fermi level. Heights are from the outermost atom, and the atoms within 1.2 Å of that are marked in the left half.

#### The (001) face

The slab has 72 atoms in 4 repeats of the crystal, and as cut is 14.7 Å thick between its outermost atoms, with 15.0 Å of vacuum. Its surface cell is 8.961 by 8.961 Å at 60.0°, with an area of 69.54 Å², and its k-mesh is 5×5×1. The cut breaks 2 Ca–Ca bonds, 6 Ca–Sn bonds, 6 Ca–Ni bonds, 12 Ni–Sn bonds and 6 Ni–Ni bonds in each surface cell. For speed the projectors are applied in real space, here and in the crystal's run. Its two sides differ, so a dipole correction is applied, and the energy is the mean of the two. The 36 atoms nearest the middle are held.

The crystal itself is calculated first, in a cell with the same surface vectors and a 5×5×8 mesh, so that errors of the mesh cancel. VASP printed:

```
  FREE ENERGIE OF THE ION-ELECTRON SYSTEM (eV)
  ---------------------------------------------------
  free  energy   TOTEN  =      -298.31849151 eV

  energy  without entropy=     -298.27498078  energy(sigma->0) =     -298.29673614

 POSITION                                       TOTAL-FORCE (eV/Angst)
 -----------------------------------------------------------------------------------
      4.48054      2.58684      1.04993         0.000000     -0.000000     -0.000000
      8.96109      5.17369      1.04993         0.000000     -0.000000      0.000000
      6.72695      6.42763      3.14980         0.023187      0.022194      0.000000
      8.99222      2.61189      3.14980        -0.030814      0.008984      0.000000
     11.16411      6.48154      3.14980         0.007627     -0.031177      0.000000
      6.68356      1.27899      3.14980         0.007627      0.031177     -0.000000
      4.51167      5.14864      3.14980        -0.030814     -0.008984      0.000000
      2.24640      1.33290      3.14980         0.023187     -0.022194     -0.000000
      1.46830      2.54317      1.04993        -0.017841     -0.030902     -0.000000
      5.94886      5.21736      1.04993        -0.017841      0.030902     -0.000000
      6.02449      0.00000      1.04993         0.035682     -0.000000     -0.000000
      0.00000      0.00000      3.14980         0.000000     -0.000000      0.000000
      8.02409      1.62295      1.04993         0.036373     -0.063000      0.000000
      3.54353      6.13758      1.04993         0.036373      0.063000     -0.000000
      1.87402      0.00000      1.04993        -0.072746     -0.000000      0.000000
      2.23759      3.87563      3.14980         0.015665      0.027133     -0.000000
      4.48590      0.00000      3.14980        -0.031330     -0.000000      0.000000
      6.71814      3.88491      3.14980         0.015665     -0.027133      0.000000
 -----------------------------------------------------------------------------------
    total drift:                               -0.034479      0.025298      0.007009
```

Its 18 atoms have −298.2967 eV, or −16.57204 eV each, and its largest force is 0.073 eV/Å. Those leftover forces are taken off the slab's, and the work that they do is added back to its energy, so that only the face moves the atoms.

The slab's point 1:

```
       N       E                     dE             d eps       ncg     rms          rms(c)
DAV:   1    -0.130952937477E+04   -0.13095E+04   -0.94211E+01 12105   0.293E+02    0.124E+02
DAV:   2    -0.333421186909E+04   -0.20247E+04   -0.79478E+02 10200   0.105E+03    0.250E+02
DAV:   3    -0.179870932698E+04    0.15355E+04   -0.15051E+03 11820   0.352E+02    0.211E+02
DAV:   4    -0.139388913896E+04    0.40482E+03   -0.37053E+02 12075   0.194E+02    0.141E+02
DAV:   5    -0.130842334800E+04    0.85466E+02   -0.18043E+02 11790   0.171E+02    0.725E+01
DAV:   6    -0.125005951143E+04    0.58364E+02   -0.65676E+01 12045   0.114E+02    0.570E+01
DAV:   7    -0.123877930333E+04    0.11280E+02   -0.52336E+01 12060   0.737E+01    0.519E+01
DAV:   8    -0.122021944425E+04    0.18560E+02   -0.20343E+01 12045   0.568E+01    0.433E+01
DAV:   9    -0.120272057579E+04    0.17499E+02   -0.13752E+01 12240   0.537E+01    0.358E+01
DAV:  10    -0.119224800076E+04    0.10473E+02   -0.93960E+00 12195   0.429E+01    0.275E+01
DAV:  11    -0.118597830990E+04    0.62697E+01   -0.55254E+00 12240   0.346E+01    0.210E+01
DAV:  12    -0.118312401768E+04    0.28543E+01   -0.39377E+00 12375   0.254E+01    0.156E+01
DAV:  13    -0.118124689381E+04    0.18771E+01   -0.26182E+00 12420   0.213E+01    0.108E+01
DAV:  14    -0.118125940431E+04   -0.12510E-01   -0.13252E+00 10980   0.133E+01    0.105E+01
DAV:  15    -0.118105712176E+04    0.20228E+00   -0.55643E-01 12210   0.515E+00    0.909E+00
DAV:  16    -0.118050789431E+04    0.54923E+00   -0.29983E-01 12525   0.891E+00    0.668E+00
DAV:  17    -0.118026320449E+04    0.24469E+00   -0.33537E-01 12435   0.771E+00    0.450E+00
DAV:  18    -0.118006011172E+04    0.20309E+00   -0.55584E-01 12225   0.132E+01    0.140E+00
DAV:  19    -0.118013253205E+04   -0.72420E-01   -0.23389E-01 11340   0.844E+00    0.240E+00
DAV:  20    -0.118007758496E+04    0.54947E-01   -0.15913E-01 11880   0.947E+00    0.824E-01
DAV:  21    -0.118009054235E+04   -0.12957E-01   -0.12077E-01 12675   0.365E+00    0.125E+00
DAV:  22    -0.118009181369E+04   -0.12713E-02   -0.47524E-02 12240   0.441E+00    0.109E+00
DAV:  23    -0.118008413916E+04    0.76745E-02   -0.28370E-02 11880   0.341E+00    0.365E-01
DAV:  24    -0.118008452380E+04   -0.38463E-03   -0.92682E-03 11040   0.170E+00    0.268E-01
DAV:  25    -0.118008524456E+04   -0.72076E-03   -0.65261E-03 11955   0.126E+00    0.364E-01
DAV:  26    -0.118008499894E+04    0.24561E-03   -0.27404E-03 10545   0.839E-01    0.300E-01
DAV:  27    -0.118008499637E+04    0.25714E-05   -0.93936E-04 10590   0.388E-01    0.274E-01
DAV:  28    -0.118008463278E+04    0.36359E-03   -0.86819E-04  8835   0.656E-01    0.878E-02
DAV:  29    -0.118008473273E+04   -0.99949E-04   -0.57526E-04  9135   0.275E-01    0.338E-02
DAV:  30    -0.118008474553E+04   -0.12803E-04   -0.17145E-04  7590   0.248E-01
   1 F= -.11800847E+04 E0= -.11799928E+04  d E =-.183935E+00

  FREE ENERGIE OF THE ION-ELECTRON SYSTEM (eV)
  ---------------------------------------------------
  free  energy   TOTEN  =     -1180.08474553 eV

  energy  without entropy=    -1179.90081023  energy(sigma->0) =    -1179.99277788

 dipolmoment           0.000000      0.000000      0.352132 electrons x Angstroem

 POSITION                                       TOTAL-FORCE (eV/Angst)
 -----------------------------------------------------------------------------------
      4.48055      2.58684      7.57455        -0.000000      0.000000     -0.063973
      8.96109      5.17369      7.57455        -0.000000      0.000000     -0.063973
      4.48055      2.58684     11.70973        -0.000000      0.000000     -0.010648
      8.96109      5.17369     11.70973        -0.000000      0.000000     -0.010648
      4.48055      2.58684     15.90946        -0.000000      0.000000      0.016766
      8.96109      5.17369     15.90946        -0.000000      0.000000      0.016766
      4.48055      2.58684     20.14446        -0.000000      0.000000      0.014310
      8.96109      5.17369     20.14446        -0.000000      0.000000      0.014310
      1.37834      2.38734      7.65101        -0.040368     -0.069920      0.169462
      5.85888      5.37319      7.65101        -0.040368      0.069920      0.169462
     10.68497      7.76053      7.65101         0.080736      0.000000      0.169462
      6.74090      6.46233      9.60920        -0.019995     -0.021380     -0.056808
      8.95520      2.60662      9.60920         0.028513     -0.006626     -0.056808
     11.18718      6.45211      9.60920        -0.008518      0.028006     -0.056808
      6.70664      1.30842      9.60920        -0.008518     -0.028006     -0.056808
      4.47465      5.15391      9.60920         0.028513      0.006626     -0.056808
      2.26035      1.29821      9.60920        -0.019995      0.021380     -0.056808
      4.48055      7.76053      9.53830        -0.000000      0.000000     -0.046584
      1.46830      2.54317     11.70973        -0.020443     -0.035408      0.066251
      5.94885      5.21736     11.70973        -0.020443      0.035408      0.066251
     10.50503      7.76053     11.70973         0.040886      0.000000      0.066251
      6.72695      6.42763     13.80959        -0.015643      0.019209     -0.001635
      8.99222      2.61189     13.80959        -0.008814     -0.023152     -0.001635
     11.16411      6.48154     13.80959         0.024458      0.003943     -0.001635
      6.68356      1.27899     13.80959         0.024458     -0.003943     -0.001635
      4.51167      5.14864     13.80959        -0.008814      0.023152     -0.001635
      2.24640      1.33290     13.80959        -0.015643     -0.019209     -0.001635
      4.48055      7.76053     13.80959        -0.000000      0.000000     -0.013300
      1.46830      2.54317     15.90946        -0.016553     -0.028671     -0.032520
      5.94885      5.21736     15.90946        -0.016553      0.028671     -0.032520
     10.50503      7.76053     15.90946         0.033106      0.000000     -0.032520
      6.72695      6.42763     18.00932        -0.035855     -0.138630     -0.073634
      8.99222      2.61189     18.00932         0.137985      0.038264     -0.073634
     11.16411      6.48154     18.00932        -0.102130      0.100366     -0.073634
      6.68356      1.27899     18.00932        -0.102130     -0.100366     -0.073634
      4.51167      5.14864     18.00932         0.137985     -0.038264     -0.073634
      2.24640      1.33290     18.00932        -0.035855      0.138630     -0.073634
      4.48055      7.76053     18.00932        -0.000000      0.000000     -0.052205
      1.48560      2.57313     20.15688        -0.032747     -0.056720      0.074259
      5.96615      5.18740     20.15688        -0.032747      0.056720      0.074259
     10.47044      7.76053     20.15688         0.065495      0.000000      0.074259
      6.65525      6.48675     22.17479         0.045442      0.011257     -0.031784
      8.97687      2.52024     22.17479        -0.032470      0.033725     -0.031784
     11.25116      6.51408     22.17479        -0.012972     -0.044983     -0.031784
      6.77061      1.24645     22.17479        -0.012972      0.044983     -0.031784
      4.49632      5.24030     22.17479        -0.032470     -0.033725     -0.031784
      2.17470      1.27378     22.17479         0.045442     -0.011257     -0.031784
      4.48055      7.76053     21.90376        -0.000000      0.000000      0.339541
      7.97118      1.71457      7.33032        -0.008964      0.015526     -0.011245
      3.49064      6.04596      7.33032        -0.008964     -0.015526     -0.011245
      6.46037      7.76053      7.33032         0.017928      0.000000     -0.011245
      2.22988      3.86226      9.61195         0.013682      0.023698     -0.043025
      8.98188      7.76053      9.61195        -0.027364      0.000000     -0.043025
      6.71042      3.89827      9.61195         0.013682     -0.023698     -0.043025
      8.02408      1.62295     11.70973         0.063529     -0.110036     -0.021936
      3.54354      6.13758     11.70973         0.063529      0.110036     -0.021936
      6.35457      7.76053     11.70973        -0.127058      0.000000     -0.021936
      2.23759      3.87563     13.80959         0.012436      0.021540     -0.024385
      8.96645      7.76053     13.80959        -0.024872      0.000000     -0.024385
      6.71814      3.88491     13.80959         0.012436     -0.021540     -0.024385
      8.02408      1.62295     15.90946         0.037246     -0.064511     -0.005280
      3.54354      6.13758     15.90946         0.037246      0.064511     -0.005280
      6.35457      7.76053     15.90946        -0.074491      0.000000     -0.005280
      2.23759      3.87563     18.00932        -0.043497     -0.075339      0.073562
      8.96645      7.76053     18.00932         0.086994      0.000000      0.073562
      6.71814      3.88491     18.00932        -0.043497      0.075339      0.073562
      8.01016      1.64707     20.06681         0.012193     -0.021119     -0.021735
      3.52961      6.11346     20.06681         0.012193      0.021119     -0.021735
      6.38242      7.76053     20.06681        -0.024386      0.000000     -0.021735
      2.24099      3.88150     22.32733         0.059671      0.103354      0.057528
      8.95966      7.76053     22.32733        -0.119343      0.000000      0.057528
      6.72153      3.87903     22.32733         0.059671     -0.103354      0.057528
 -----------------------------------------------------------------------------------
    total drift:                               -0.202007      0.002875      0.184600
```

The slab's point 2, which is its lowest:

```
       N       E                     dE             d eps       ncg     rms          rms(c)
DAV:   1    -0.112654013272E+04   -0.11265E+04   -0.15377E+03  7890   0.606E+02    0.588E+01
DAV:   2    -0.124514345927E+04   -0.11860E+03   -0.55184E+02 11835   0.266E+02    0.790E+01
DAV:   3    -0.131324407326E+04   -0.68101E+02   -0.50636E+02 12645   0.336E+02    0.107E+02
DAV:   4    -0.122352438260E+04    0.89720E+02   -0.14383E+02 12630   0.159E+02    0.577E+01
DAV:   5    -0.120284213908E+04    0.20682E+02   -0.38558E+01 12330   0.995E+01    0.342E+01
DAV:   6    -0.119679415605E+04    0.60480E+01   -0.12791E+01 12420   0.546E+01    0.280E+01
DAV:   7    -0.119056544060E+04    0.62287E+01   -0.81544E+00 12540   0.372E+01    0.218E+01
DAV:   8    -0.118476276432E+04    0.58027E+01   -0.62196E+00 12495   0.429E+01    0.180E+01
DAV:   9    -0.118273708028E+04    0.20257E+01   -0.45422E+00 12420   0.243E+01    0.137E+01
DAV:  10    -0.118120418016E+04    0.15329E+01   -0.13591E+00 12570   0.202E+01    0.102E+01
DAV:  11    -0.118047140524E+04    0.73277E+00   -0.12808E+00 12240   0.158E+01    0.647E+00
DAV:  12    -0.118046865697E+04    0.27483E-02   -0.48365E-01  9900   0.801E+00    0.624E+00
DAV:  13    -0.118026997159E+04    0.19869E+00   -0.30737E-01 12750   0.580E+00    0.462E+00
DAV:  14    -0.118009716833E+04    0.17280E+00   -0.18455E-01 12420   0.890E+00    0.171E+00
DAV:  15    -0.118011745443E+04   -0.20286E-01   -0.11813E-01 11880   0.297E+00    0.181E+00
DAV:  16    -0.118010044735E+04    0.17007E-01   -0.42971E-02 12285   0.306E+00    0.856E-01
DAV:  17    -0.118011246876E+04   -0.12021E-01   -0.16964E-02 10785   0.236E+00    0.140E+00
DAV:  18    -0.118010281576E+04    0.96530E-02   -0.40192E-02 12105   0.479E+00    0.891E-01
DAV:  19    -0.118010040643E+04    0.24093E-02   -0.21684E-02 12735   0.171E+00    0.332E-01
DAV:  20    -0.118010088648E+04   -0.48005E-03   -0.54332E-03 11835   0.638E-01    0.238E-01
DAV:  21    -0.118010084437E+04    0.42110E-04   -0.15620E-03 10140   0.763E-01    0.167E-01
DAV:  22    -0.118010096174E+04   -0.11737E-03   -0.12453E-03  9960   0.724E-01    0.208E-01
DAV:  23    -0.118010074881E+04    0.21293E-03   -0.74221E-04  9915   0.615E-01    0.700E-02
DAV:  24    -0.118010076394E+04   -0.15131E-04   -0.26102E-04  8955   0.317E-01    0.479E-02
DAV:  25    -0.118010079757E+04   -0.33630E-04   -0.13859E-04  6720   0.147E-01    0.894E-02
DAV:  26    -0.118010087572E+04   -0.78149E-04   -0.32656E-04  6795   0.470E-01    0.132E-01
DAV:  27    -0.118010077127E+04    0.10445E-03   -0.10885E-04  5910   0.287E-01    0.142E-02
DAV:  28    -0.118010078521E+04   -0.13941E-04   -0.32282E-05  4755   0.765E-02
   1 F= -.11801008E+04 E0= -.11800083E+04  d E =-.184897E+00

  FREE ENERGIE OF THE ION-ELECTRON SYSTEM (eV)
  ---------------------------------------------------
  free  energy   TOTEN  =     -1180.10078521 eV

  energy  without entropy=    -1179.91588864  energy(sigma->0) =    -1180.00833693

 dipolmoment           0.000000      0.000000      0.362205 electrons x Angstroem

 POSITION                                       TOTAL-FORCE (eV/Angst)
 -----------------------------------------------------------------------------------
      4.48055      2.58684      7.53976         0.000000     -0.000000      0.001214
      8.96109      5.17369      7.53976         0.000000     -0.000000      0.001214
      4.48055      2.58684     11.70973         0.000000     -0.000000     -0.032582
      8.96109      5.17369     11.70973         0.000000     -0.000000     -0.032582
      4.48055      2.58684     15.90946         0.000000     -0.000000      0.020891
      8.96109      5.17369     15.90946         0.000000     -0.000000      0.020891
      4.48055      2.58684     20.15813         0.000000     -0.000000     -0.002114
      8.96109      5.17369     20.15813         0.000000     -0.000000     -0.002114
      1.36311      2.36098      7.67390        -0.020453     -0.035426     -0.032923
      5.84366      5.39955      7.67390        -0.020453      0.035426     -0.032923
     10.71541      7.76053      7.67390         0.040907     -0.000000     -0.032923
      6.73219      6.46531      9.60893         0.044670      0.024196     -0.016353
      8.95696      2.59759      9.60893        -0.043289      0.026587     -0.016353
     11.19412      6.45816      9.60893        -0.001381     -0.050783     -0.016353
      6.71357      1.30237      9.60893        -0.001381      0.050783     -0.016353
      4.47642      5.16294      9.60893        -0.043289     -0.026587     -0.016353
      2.25165      1.29522      9.60893         0.044670     -0.024196     -0.016353
      4.48055      7.76053      9.33830         0.000000     -0.000000      0.101334
      1.46830      2.54317     11.70973        -0.031920     -0.055287      0.043656
      5.94885      5.21736     11.70973        -0.031920      0.055287      0.043656
     10.50503      7.76053     11.70973         0.063840     -0.000000      0.043656
      6.72695      6.42763     13.80959        -0.006858      0.014240      0.010861
      8.99222      2.61189     13.80959        -0.008903     -0.013059      0.010861
     11.16411      6.48154     13.80959         0.015761     -0.001181      0.010861
      6.68356      1.27899     13.80959         0.015761      0.001181      0.010861
      4.51167      5.14864     13.80959        -0.008903      0.013059      0.010861
      2.24640      1.33290     13.80959        -0.006858     -0.014240      0.010861
      4.48055      7.76053     13.80959         0.000000     -0.000000     -0.048492
      1.46830      2.54317     15.90946        -0.014075     -0.024379     -0.029762
      5.94885      5.21736     15.90946        -0.014075      0.024379     -0.029762
     10.50503      7.76053     15.90946         0.028151     -0.000000     -0.029762
      6.72695      6.42763     18.00932        -0.047614     -0.126380     -0.019288
      8.99222      2.61189     18.00932         0.133256      0.021955     -0.019288
     11.16411      6.48154     18.00932        -0.085642      0.104425     -0.019288
      6.68356      1.27899     18.00932        -0.085642     -0.104425     -0.019288
      4.51167      5.14864     18.00932         0.133256     -0.021955     -0.019288
      2.24640      1.33290     18.00932        -0.047614      0.126380     -0.019288
      4.48055      7.76053     18.00932         0.000000     -0.000000     -0.010063
      1.48506      2.57220     20.17321        -0.021917     -0.037961      0.008962
      5.96561      5.18833     20.17321        -0.021917      0.037961      0.008962
     10.47151      7.76053     20.17321         0.043833     -0.000000      0.008962
      6.65722      6.48134     22.18082         0.017271      0.027648      0.001868
      8.98057      2.52466     22.18082        -0.032580      0.001133      0.001868
     11.24548      6.51507     22.18082         0.015309     -0.028781      0.001868
      6.76494      1.24546     22.18082         0.015309      0.028781      0.001868
      4.50002      5.23588     22.18082        -0.032580     -0.001133      0.001868
      2.17668      1.27919     22.18082         0.017271     -0.027648      0.001868
      4.48055      7.76053     21.99060         0.000000     -0.000000     -0.047045
      7.93734      1.77318      7.30590         0.035877     -0.062141      0.017319
      3.45680      5.98735      7.30590         0.035877      0.062141      0.017319
      6.52804      7.76053      7.30590        -0.071755     -0.000000      0.017319
      2.23034      3.86307      9.60363         0.014506      0.025126      0.001071
      8.98095      7.76053      9.60363        -0.029013     -0.000000      0.001071
      6.71089      3.89747      9.60363         0.014506     -0.025126      0.001071
      8.02408      1.62295     11.70973         0.062761     -0.108705     -0.047600
      3.54354      6.13758     11.70973         0.062761      0.108705     -0.047600
      6.35457      7.76053     11.70973        -0.125521     -0.000000     -0.047600
      2.23759      3.87563     13.80959         0.016160      0.027990     -0.026104
      8.96645      7.76053     13.80959        -0.032320     -0.000000     -0.026104
      6.71814      3.88491     13.80959         0.016160     -0.027990     -0.026104
      8.02408      1.62295     15.90946         0.037043     -0.064160      0.013438
      3.54354      6.13758     15.90946         0.037043      0.064160      0.013438
      6.35457      7.76053     15.90946        -0.074086     -0.000000      0.013438
      2.23759      3.87563     18.00932        -0.051368     -0.088973      0.113241
      8.96645      7.76053     18.00932         0.102737     -0.000000      0.113241
      6.71814      3.88491     18.00932        -0.051368      0.088973      0.113241
      8.01092      1.64575     20.07532         0.038650     -0.066945     -0.002566
      3.53037      6.11478     20.07532         0.038650      0.066945     -0.002566
      6.38090      7.76053     20.07532        -0.077301     -0.000000     -0.002566
      2.24719      3.89225     22.35161         0.018260      0.031627     -0.003093
      8.94726      7.76053     22.35161        -0.036520     -0.000000     -0.003093
      6.72774      3.86828     22.35161         0.018260     -0.031627     -0.003093
 -----------------------------------------------------------------------------------
    total drift:                               -0.201993      0.002588      0.089078
```

The whole job in r²SCAN+rVV10, with the crystal's run, took 87 minutes on a machine with 60 CPU cores. For each point the relaxation's driver returned the following. Its force is the largest on a free atom, after the crystal's are taken off.

| Point | Energy (eV) | Work added back (eV) | Largest force (eV/Å) | Surface energy (J/m²) | Expected further fall (J/m²) | Electronic cycles |
| --- | --- | --- | --- | --- | --- | --- |
| 1 | −1179.9928 | −0.0099 | 0.340 | 1.5187 | 0.0053 | 30 |
| 2 | −1180.0083 | −0.0189 | 0.101 | 1.5159 | 0.0026 | 28 |

At the lowest point, γ = (E_slab + W − N e_crystal)/2A = (−1180.0083 + (−0.0189) − 72 × (−16.57204))/(2 × 69.54) = 0.09462 eV/Å², or 1.516 J/m². PET-MAD gave 1.650. The largest force on a held atom is 0.15 eV/Å. The relaxation ends here, since a further step is expected to gain under 0.004 J/m².

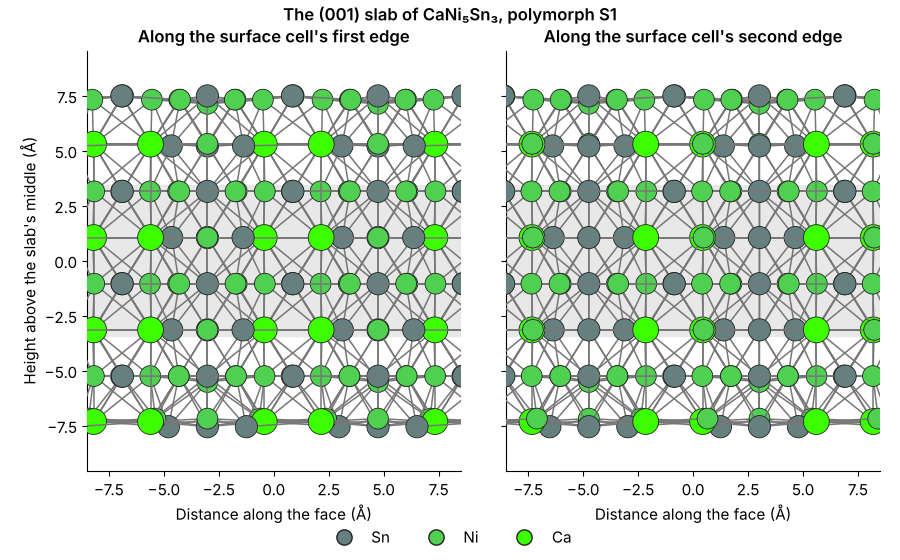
The (001) slab at its lowest point in DFT, seen edge on from two directions, with vacuum above and below. The grey band spans the atoms that were held where the crystal has them.

To test the thickness, the same cut is relaxed in PET-MAD with more repeats and a deeper skin of free atoms, in the cut's own symmetry. It returned:

| Atoms | Thickness (Å) | Energy (eV) | Crystal's energy per atom (eV) | γ (J/m²) |
| --- | --- | --- | --- | --- |
| 72 | 14.70 | −392.4099 | −5.649055 | 1.6498 |
| 90 | 18.90 | −494.0932 | −5.649055 | 1.6498 |

Once relaxed it has Sn and Ni outermost on top and Sn, Ca and Ni below. The atom that moved most is Ni 18, by 0.27 Å. The atoms are numbered in the order of VASP's output. In the table x and y lie in the face and z is the height above the slab's middle, all in Å. The move is from the atom's place in the crystal, and a positive outward move is away from the middle. Neighbours are counted out to the bonds' cutoffs.

| Atom | x | y | z | Move | Outward | Neighbours in the crystal, as cut and relaxed |
| --- | --- | --- | --- | --- | --- | --- |
| Ca 1 | 4.481 | 2.587 | −7.320 | 0.030 | −0.030 | 23, 16, 16 |
| Ca 2 | 8.961 | 5.174 | −7.320 | 0.030 | −0.030 | 23, 16, 16 |
| Ca 3 | 4.481 | 2.587 | −3.150 | held |  | 23, 23, 23 |
| Ca 4 | 8.961 | 5.174 | −3.150 | held |  | 23, 23, 23 |
| Ca 5 | 4.481 | 2.587 | 1.050 | held |  | 23, 23, 23 |
| Ca 6 | 8.961 | 5.174 | 1.050 | held |  | 23, 23, 23 |
| Ca 7 | 4.481 | 2.587 | 5.299 | 0.049 | +0.049 | 23, 22, 22 |
| Ca 8 | 8.961 | 5.174 | 5.299 | 0.049 | +0.049 | 23, 22, 22 |
| Ni 9 | 1.363 | 2.361 | −7.186 | 0.267 | −0.164 | 10, 7, 8 |
| Ni 10 | 5.844 | 5.400 | −7.186 | 0.267 | −0.164 | 10, 7, 8 |
| Ni 11 | 6.235 | 0.000 | −7.186 | 0.267 | −0.164 | 10, 7, 8 |
| Ni 12 | 6.732 | 6.465 | −5.251 | 0.038 | +0.001 | 11, 11, 11 |
| Ni 13 | 8.957 | 2.598 | −5.251 | 0.038 | +0.001 | 11, 11, 11 |
| Ni 14 | 11.194 | 6.458 | −5.251 | 0.038 | +0.001 | 11, 11, 11 |
| Ni 15 | 6.714 | 1.302 | −5.251 | 0.038 | +0.001 | 11, 11, 11 |
| Ni 16 | 4.476 | 5.163 | −5.251 | 0.038 | +0.001 | 11, 11, 11 |
| Ni 17 | 2.252 | 1.295 | −5.251 | 0.038 | +0.001 | 11, 11, 11 |
| Ni 18 | 0.000 | 0.000 | −5.521 | 0.272 | +0.272 | 12, 12, 15 |
| Ni 19 | 1.468 | 2.543 | −3.150 | held |  | 10, 10, 10 |
| Ni 20 | 5.949 | 5.217 | −3.150 | held |  | 10, 10, 10 |
| Ni 21 | 6.024 | 0.000 | −3.150 | held |  | 10, 10, 10 |
| Ni 22 | 6.727 | 6.428 | −1.050 | held |  | 11, 11, 11 |
| Ni 23 | 8.992 | 2.612 | −1.050 | held |  | 11, 11, 11 |
| Ni 24 | 11.164 | 6.482 | −1.050 | held |  | 11, 11, 11 |
| Ni 25 | 6.684 | 1.279 | −1.050 | held |  | 11, 11, 11 |
| Ni 26 | 4.512 | 5.149 | −1.050 | held |  | 11, 11, 11 |
| Ni 27 | 2.246 | 1.333 | −1.050 | held |  | 11, 11, 11 |
| Ni 28 | 0.000 | 0.000 | −1.050 | held |  | 12, 12, 12 |
| Ni 29 | 1.468 | 2.543 | 1.050 | held |  | 10, 10, 10 |
| Ni 30 | 5.949 | 5.217 | 1.050 | held |  | 10, 10, 10 |
| Ni 31 | 6.024 | 0.000 | 1.050 | held |  | 10, 10, 10 |
| Ni 32 | 6.727 | 6.428 | 3.150 | held |  | 11, 11, 11 |
| Ni 33 | 8.992 | 2.612 | 3.150 | held |  | 11, 11, 11 |
| Ni 34 | 11.164 | 6.482 | 3.150 | held |  | 11, 11, 11 |
| Ni 35 | 6.684 | 1.279 | 3.150 | held |  | 11, 11, 11 |
| Ni 36 | 4.512 | 5.149 | 3.150 | held |  | 11, 11, 11 |
| Ni 37 | 2.246 | 1.333 | 3.150 | held |  | 11, 11, 11 |
| Ni 38 | 0.000 | 0.000 | 3.150 | held |  | 12, 12, 12 |
| Ni 39 | 1.485 | 2.572 | 5.314 | 0.072 | +0.064 | 10, 10, 10 |
| Ni 40 | 5.966 | 5.188 | 5.314 | 0.072 | +0.064 | 10, 10, 10 |
| Ni 41 | 5.991 | 0.000 | 5.314 | 0.072 | +0.064 | 10, 10, 10 |
| Ni 42 | 6.657 | 6.481 | 7.321 | 0.092 | −0.028 | 11, 8, 8 |
| Ni 43 | 8.981 | 2.525 | 7.321 | 0.092 | −0.028 | 11, 8, 8 |
| Ni 44 | 11.245 | 6.515 | 7.321 | 0.092 | −0.028 | 11, 8, 8 |
| Ni 45 | 6.765 | 1.245 | 7.321 | 0.092 | −0.028 | 11, 8, 8 |
| Ni 46 | 4.500 | 5.236 | 7.321 | 0.092 | −0.028 | 11, 8, 8 |
| Ni 47 | 2.177 | 1.279 | 7.321 | 0.092 | −0.028 | 11, 8, 8 |
| Ni 48 | 0.000 | 0.000 | 7.131 | 0.218 | −0.218 | 12, 9, 9 |
| Sn 49 | 7.937 | 1.773 | −7.554 | 0.268 | +0.204 | 10, 7, 7 |
| Sn 50 | 3.457 | 5.987 | −7.554 | 0.268 | +0.204 | 10, 7, 7 |
| Sn 51 | 2.047 | 0.000 | −7.554 | 0.268 | +0.204 | 10, 7, 7 |
| Sn 52 | 2.230 | 3.863 | −5.256 | 0.016 | +0.006 | 10, 10, 10 |
| Sn 53 | 4.500 | 0.000 | −5.256 | 0.016 | +0.006 | 10, 10, 10 |
| Sn 54 | 6.711 | 3.897 | −5.256 | 0.016 | +0.006 | 10, 10, 10 |
| Sn 55 | 8.024 | 1.623 | −3.150 | held |  | 10, 10, 10 |
| Sn 56 | 3.544 | 6.138 | −3.150 | held |  | 10, 10, 10 |
| Sn 57 | 1.874 | 0.000 | −3.150 | held |  | 10, 10, 10 |
| Sn 58 | 2.238 | 3.876 | −1.050 | held |  | 10, 10, 10 |
| Sn 59 | 4.486 | 0.000 | −1.050 | held |  | 10, 10, 10 |
| Sn 60 | 6.718 | 3.885 | −1.050 | held |  | 10, 10, 10 |
| Sn 61 | 8.024 | 1.623 | 1.050 | held |  | 10, 10, 10 |
| Sn 62 | 3.544 | 6.138 | 1.050 | held |  | 10, 10, 10 |
| Sn 63 | 1.874 | 0.000 | 1.050 | held |  | 10, 10, 10 |
| Sn 64 | 2.238 | 3.876 | 3.150 | held |  | 10, 10, 10 |
| Sn 65 | 4.486 | 0.000 | 3.150 | held |  | 10, 10, 10 |
| Sn 66 | 6.718 | 3.885 | 3.150 | held |  | 10, 10, 10 |
| Sn 67 | 8.011 | 1.646 | 5.216 | 0.043 | −0.034 | 10, 10, 10 |
| Sn 68 | 3.530 | 6.115 | 5.216 | 0.043 | −0.034 | 10, 10, 10 |
| Sn 69 | 1.900 | 0.000 | 5.216 | 0.043 | −0.034 | 10, 10, 10 |
| Sn 70 | 2.247 | 3.892 | 7.492 | 0.144 | +0.143 | 10, 7, 7 |
| Sn 71 | 4.467 | 0.000 | 7.492 | 0.144 | +0.143 | 10, 7, 7 |
| Sn 72 | 6.728 | 3.868 | 7.492 | 0.144 | +0.143 | 10, 7, 7 |

These are the cut slab's bonds that have an atom within 2 Å of the outermost ones, with the same pairs of atoms after relaxing.

| Bond | Count | Mean and range as cut (Å) | Relaxed (Å) |
| --- | --- | --- | --- |
| Ca–Ca | 5 | 4.784 (4.20 to 5.17) | 4.772 (4.17 to 5.17) |
| Ca–Ni | 18 | 3.213 (3.01 to 3.31) | 3.255 (3.13 to 3.33) |
| Ni–Ni | 24 | 2.579 (2.55 to 2.67) | 2.481 (2.38 to 2.56) |
| Ni–Sn | 42 | 2.596 (2.51 to 2.81) | 2.612 (2.48 to 2.88) |
| Ca–Sn | 18 | 3.445 (3.33 to 3.67) | 3.420 (3.31 to 3.56) |

The surface stress f is the face's pull on the crystal along it. VASP printed these stresses for the slab's lowest point and then for the crystal, where a negative one is tension. x and y are those of the coordinates above, in which the surface cell's edges are (8.961, 0.000) and (4.481, 7.761) Å.

```
  Direction    XX          YY          ZZ          XY          YZ          ZX
  in kB     -27.23300   -27.23301   -11.03444    -0.00000     0.00000     0.00000

  Direction    XX          YY          ZZ          XY          YZ          ZX
  in kB     -17.54570   -17.54570   -20.90545    -0.00000     0.00000     0.00000
```

With the slab's cell of 2066.7 Å³, and the 1168.2 Å³ that its atoms fill in the crystal, f = −0.01 (σ_slab V_slab − σ_crystal V_crystal)/2A in N/m. So f_xx = −0.01 × (−27.233 × 2066.7 − (−17.546) × 1168.2)/(2 × 69.54) = 2.57 N/m, and likewise f_yy = 2.57 and f_xy = 0.00. Its principal values are 2.57 and 2.57 N/m. A positive value means that the face would shrink, and each is the mean of the slab's two sides.

At point 1, one step from the lowest, the slab's stress was:

```
  Direction    XX          YY          ZZ          XY          YZ          ZX
  in kB     -26.36738   -26.36739   -10.44445    -0.00000     0.00000     0.00000
```

That step changes a principal value by at most 0.13 N/m.

The error bar of this face's principal stresses, in N/m, is 0.129 for the last step. It leaves out the mesh, the thickness and the held atoms.

By Tersoff and Hamann's rule, an STM's current follows the density of the states between the Fermi level and the bias, at the tip. The tip is set to follow the density that those states have on average 2.5 Å above the outermost atom, or 8 times their largest near 5 Å if that is more. From VASP's partial densities the program returned:

| States | Window on the slab's zero (eV) | Levels in it | Density followed (e/Å³) | Lowest and highest tip (Å) | Corrugation (Å) |
| --- | --- | --- | --- | --- | --- |
| filled | 1.74 to 2.24 | 67 | 5.77e−04 | 0.40 and 2.69 | 2.29 |
| empty | 2.24 to 2.74 | 55 | 5.13e−04 | 1.95 and 2.78 | 0.83 |

The tip is kept between −2.0 and 5 Å. An image that rests on few levels depends on the k-mesh.

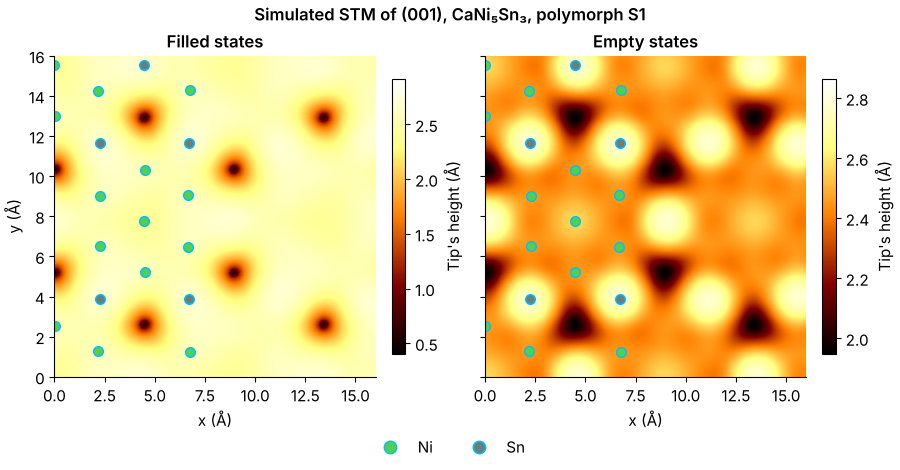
The (001) slab's upper side in a simulated constant-current STM, from its filled and empty states within 0.5 eV of the Fermi level. Heights are from the outermost atom, and the atoms within 1.2 Å of that are marked in the left half.

#### The (111) face

The slab has 72 atoms in 4 repeats of the crystal, and as cut is 12.3 Å thick between its outermost atoms, with 15.0 Å of vacuum. Its surface cell is 9.896 by 9.896 Å at 103.3°, with an area of 95.32 Å², and its k-mesh is 4×4×1. The cut breaks 18 Ni–Sn bonds, 10 Ca–Sn bonds, 10 Ni–Ni bonds, 8 Ca–Ni bonds and 4 Ca–Ca bonds in each surface cell. For speed the projectors are applied in real space, here and in the crystal's run. Its two sides differ, so a dipole correction is applied, and the energy is the mean of the two. The 26 atoms nearest the middle are held.

The crystal itself is calculated first, in a cell with the same surface vectors and a 4×4×11 mesh, so that errors of the mesh cancel. VASP printed:

```
  FREE ENERGIE OF THE ION-ELECTRON SYSTEM (eV)
  ---------------------------------------------------
  free  energy   TOTEN  =      -298.32410538 eV

  energy  without entropy=     -298.28084395  energy(sigma->0) =     -298.30247466

 POSITION                                       TOTAL-FORCE (eV/Angst)
 -----------------------------------------------------------------------------------
      7.62155      5.46269      2.55997        -0.000000     -0.000000     -0.000000
      3.56447      8.67316      2.55996        -0.000000      0.000000     -0.000000
      0.65036      9.11893      1.04919         0.015391      0.007049     -0.014133
      2.70154      5.47505      2.53449        -0.018713      0.011394      0.002509
      6.45039     10.29938      2.56416         0.003322     -0.018443      0.011624
      8.72525      2.72908      1.04919         0.003322      0.016599     -0.014133
      8.54086      8.64515      2.56416        -0.018713     -0.001006      0.011624
      4.70744      3.88772      2.53449         0.015391     -0.015593      0.002509
      3.11177      3.93236      0.55170        -0.019107     -0.024145      0.028861
     -0.94531      7.21320      0.49997        -0.019107      0.034752     -0.014430
      7.23734      0.73807      0.49997         0.038213     -0.010607     -0.014430
      0.89112      1.12611      1.02790        -0.000000     -0.000000     -0.000000
      0.93379      3.79542      1.91916         0.042593     -0.077469      0.032168
      6.77310      8.55921      0.77743         0.042593      0.053825     -0.064336
      3.47914      1.78122      1.91917        -0.085185      0.023645      0.032168
      4.69947      5.93875      1.03157         0.014441      0.018249     -0.021813
      6.73529      2.25087      2.55813        -0.028881      0.008016      0.010906
      0.64238      7.07233      2.55813         0.014441     -0.026265      0.010906
 -----------------------------------------------------------------------------------
    total drift:                               -0.209898      0.029467      0.100628
```

Its 18 atoms have −298.3025 eV, or −16.57236 eV each, and its largest force is 0.094 eV/Å. Those leftover forces are taken off the slab's, and the work that they do is added back to its energy, so that only the face moves the atoms.

The slab's point 1:

```
       N       E                     dE             d eps       ncg     rms          rms(c)
DAV:   1    -0.117769549744E+04   -0.11777E+04   -0.22894E+01 23985   0.636E+01    0.164E+01
DAV:   2    -0.123065274904E+04   -0.52957E+02   -0.56675E+01 20250   0.246E+02    0.962E+01
DAV:   3    -0.117643904846E+04    0.54214E+02   -0.53062E+01 22950   0.109E+02    0.248E+01
DAV:   4    -0.117431640744E+04    0.21226E+01   -0.69718E+00 24345   0.558E+01    0.102E+01
DAV:   5    -0.117413768377E+04    0.17872E+00   -0.27150E+00 24645   0.222E+01    0.687E+00
DAV:   6    -0.117390833958E+04    0.22934E+00   -0.96623E-01 22410   0.176E+01    0.431E+00
DAV:   7    -0.117385618628E+04    0.52153E-01   -0.42301E-01 22500   0.110E+01    0.306E+00
DAV:   8    -0.117381849117E+04    0.37695E-01   -0.20873E-01 23340   0.810E+00    0.207E+00
DAV:   9    -0.117380380594E+04    0.14685E-01   -0.15009E-01 25335   0.509E+00    0.163E+00
DAV:  10    -0.117381007572E+04   -0.62698E-02   -0.77307E-02 23265   0.510E+00    0.144E+00
DAV:  11    -0.117381099442E+04   -0.91871E-03   -0.85514E-02 20190   0.558E+00    0.923E-01
DAV:  12    -0.117381303758E+04   -0.20432E-02   -0.40543E-02 24225   0.321E+00    0.832E-01
DAV:  13    -0.117381142455E+04    0.16130E-02   -0.18034E-02 24735   0.197E+00    0.591E-01
DAV:  14    -0.117381136537E+04    0.59179E-04   -0.86331E-03 24195   0.155E+00    0.439E-01
DAV:  15    -0.117381327849E+04   -0.19131E-02   -0.96840E-03 23430   0.164E+00    0.390E-01
DAV:  16    -0.117381370132E+04   -0.42283E-03   -0.35565E-03 22665   0.956E-01    0.268E-01
DAV:  17    -0.117381398271E+04   -0.28139E-03   -0.12073E-03 22215   0.601E-01    0.175E-01
DAV:  18    -0.117381482264E+04   -0.83994E-03   -0.62765E-04 19350   0.359E-01    0.140E-01
DAV:  19    -0.117381660976E+04   -0.17871E-02   -0.71146E-04 18840   0.364E-01    0.108E-01
DAV:  20    -0.117381946846E+04   -0.28587E-02   -0.14417E-03 20835   0.440E-01    0.103E-01
DAV:  21    -0.117382018825E+04   -0.71979E-03   -0.57506E-04 20295   0.276E-01    0.891E-02
DAV:  22    -0.117382092475E+04   -0.73650E-03   -0.34063E-04 16740   0.226E-01    0.569E-02
DAV:  23    -0.117382147684E+04   -0.55209E-03   -0.27366E-04 16725   0.185E-01    0.484E-02
DAV:  24    -0.117382183718E+04   -0.36034E-03   -0.89777E-05 11100   0.149E-01    0.284E-02
DAV:  25    -0.117382239271E+04   -0.55553E-03   -0.91630E-05 10260   0.111E-01    0.345E-02
DAV:  26    -0.117382328011E+04   -0.88740E-03   -0.10505E-03 18345   0.128E-01    0.349E-02
DAV:  27    -0.117382352685E+04   -0.24674E-03   -0.21042E-04 11355   0.118E-01    0.223E-02
DAV:  28    -0.117382358928E+04   -0.62432E-04   -0.12009E-04 11250   0.935E-02    0.139E-02
DAV:  29    -0.117382358541E+04    0.38767E-05   -0.35741E-04 13650   0.919E-02    0.183E-02
DAV:  30    -0.117382357574E+04    0.96651E-05   -0.79806E-05 10155   0.793E-02
   1 F= -.11738236E+04 E0= -.11736971E+04  d E =-.253006E+00

  FREE ENERGIE OF THE ION-ELECTRON SYSTEM (eV)
  ---------------------------------------------------
  free  energy   TOTEN  =     -1173.82357574 eV

  energy  without entropy=    -1173.57056961  energy(sigma->0) =    -1173.69707268

 dipolmoment           0.000000      0.000000      0.179464 electrons x Angstroem

 POSITION                                       TOTAL-FORCE (eV/Angst)
 -----------------------------------------------------------------------------------
      3.58242      8.66929      8.23846         0.031060      0.066343     -0.079876
      7.60146      5.51322      8.24668         0.039456      0.019705     -0.039332
      7.64328      1.28959     11.21927         0.019285      0.035688     -0.104789
     -0.51383      7.74880     11.21763        -0.004688      0.024024     -0.052689
     -0.49261      3.54619     14.27904        -0.089346      0.106843      0.102053
      3.56446      0.33572     14.27905         0.123460     -0.061755      0.060991
      1.16962      5.85866     17.41125         0.052037     -0.051364      0.021207
      5.44088      2.47397     17.41098        -0.061633      0.060595      0.010439
      2.71516      5.38837      8.24416        -0.004576     -0.021092      0.031672
      4.74268      3.96350      8.20590        -0.120089      0.091615     -0.028542
      8.66131      0.71578      8.45455         0.054945     -0.092245      0.016980
     -1.29436      8.61622      8.49099        -0.072445      0.002894     -0.033616
      0.89070      9.49116      9.07163        -0.062434      0.078393      0.007236
      8.96536      3.05093      9.22305         0.078416     -0.119488      0.023413
      4.84164      6.14636      9.22534         0.003255     -0.036800      0.047120
      2.74079      3.42861      9.72207        -0.041818     -0.020604     -0.027159
      4.73936      1.71390      9.70558         0.062482      0.081231      0.070307
      0.64856      4.85715      9.61459         0.081383      0.116644     -0.011509
      4.47672      7.73650     11.19888        -0.016872     -0.016367      0.000663
      6.48877      6.14810     11.19693        -0.034360      0.053731     -0.018750
      0.62639      2.91675     11.21853         0.026315      0.003255      0.010137
      2.68129      1.27137     11.19072         0.006185      0.031431     -0.042302
      4.89401      2.08623     12.21905        -0.021410      0.033449      0.104754
      0.90541      5.24251     12.21905        -0.015595     -0.098730     -0.066524
      6.67623      8.43680     12.27078        -0.075748     -0.082082     -0.099780
      4.45559      5.63055     12.74699         0.014958     -0.006898      0.017353
      6.48968      3.99196     12.76827         0.047812      0.003362      0.177250
      2.39331      7.23352     12.76827        -0.006754      0.097788      0.137201
      8.54086      0.34808     14.25357        -0.000857     -0.133054     -0.441022
     -1.62449      8.39216     14.25357        -0.127809     -0.036314     -0.428335
      4.48377      3.51819     14.28324         0.011837     -0.054991      0.087860
      2.39331      5.17242     14.28324        -0.027725      0.055609      0.058046
      6.67624      4.33845     15.28318         0.127555      0.024972      0.307449
      2.68764      7.49472     15.28318        -0.001806      0.107757      0.338467
      0.83691      1.05761     15.33491         0.294985      0.355421      0.057365
      6.23782      7.88277     15.81111        -0.147613     -0.191085      0.164548
      8.27191      6.24418     15.83240        -0.018053     -0.279956      0.260873
      4.17554      9.48574     15.83240        -0.258361     -0.132309      0.278614
      0.43343      2.70658     17.30517        -0.043705      0.113496     -0.011431
      2.53546      1.04181     17.30322         0.123565     -0.011639     -0.008095
      6.24767      5.78758     17.33256        -0.063780     -0.010869     -0.042387
      4.19667      7.40455     17.33446        -0.005533     -0.062489     -0.051196
      8.18574      6.90070     18.27524         0.005204      0.000417     -0.098676
      4.83987      9.54321     18.27298        -0.006195      0.049799     -0.056929
      2.62603      3.30751     18.32307        -0.005592     -0.024617      0.049221
      7.38135      9.32267     18.57290        -0.020798     -0.013890      0.077941
     -0.05732      8.80118     18.79839         0.069811      0.037234     -0.051213
      8.58585      1.96204     18.79923         0.021635      0.070295     -0.052199
      3.46077      1.93763      7.48241         0.025904     -0.057709     -0.070606
      6.77104      2.34593      8.13079        -0.049727     -0.026367      0.019727
      0.70118      7.04394      8.16422        -0.015466     -0.093016      0.020269
      1.03837      1.41642      9.22304         0.022728      0.058203     -0.112093
      6.43865      8.15891      9.63825        -0.003203     -0.029261     -0.031729
      2.68053      6.07695     10.59510         0.017116     -0.155709      0.010830
      5.30681      4.01204     10.59011        -0.108332     -0.073922      0.029512
      8.53679      4.53201     11.25313         0.020523      0.048869     -0.082485
      2.40476      9.33061     11.22839        -0.040788      0.022760     -0.084777
      2.71601      3.43224     12.49652         0.151379      0.046535     -0.030765
      0.64238      0.81178     12.75065         0.063817      0.049439     -0.253321
      4.49826      8.29986     13.63825         0.063113     -0.051983      0.201093
      7.04361      6.28565     13.63825        -0.072727      0.027624      0.182299
      0.40335      6.75531     14.27722         0.051607     -0.077694     -0.098937
      6.48170      1.94537     14.27722        -0.107675      0.061858     -0.046796
      4.49825      5.68446     15.56064        -0.081597     -0.111434     -0.246191
      2.42462      3.06400     15.81477         0.251860      0.321062     -0.361951
      8.56531      0.97496     16.59568         0.047520     -0.024984      0.101418
     -1.01659      8.55812     16.59565        -0.037596      0.064954      0.109567
      2.26789      9.00469     17.56090        -0.073220      0.040408     -0.027508
      8.24475      4.27638     17.56283         0.044185     -0.080562     -0.033784
      5.92562      7.48154     19.33667        -0.064417     -0.091107      0.057479
      4.12984      5.20560     18.69150        -0.003297      0.022788      0.148792
      1.20785      1.51760     19.51115        -0.041751     -0.054105     -0.072851
 -----------------------------------------------------------------------------------
    total drift:                                0.013977     -0.011072     -0.052127
```

The slab's point 2, which is its lowest:

```
       N       E                     dE             d eps       ncg     rms          rms(c)
DAV:   1    -0.117388140540E+04   -0.11739E+04   -0.69302E-05  9825   0.329E-01    0.525E-02
DAV:   2    -0.117388158616E+04   -0.18076E-03   -0.78148E-04 15435   0.579E-01    0.150E-01
DAV:   3    -0.117388139922E+04    0.18694E-03   -0.57322E-04 12510   0.457E-01    0.445E-02
DAV:   4    -0.117388141402E+04   -0.14803E-04   -0.42771E-05  8565   0.142E-01    0.282E-02
DAV:   5    -0.117388142575E+04   -0.11730E-04   -0.27632E-05  8550   0.128E-01
   1 F= -.11738814E+04 E0= -.11737570E+04  d E =-.248769E+00

  FREE ENERGIE OF THE ION-ELECTRON SYSTEM (eV)
  ---------------------------------------------------
  free  energy   TOTEN  =     -1173.88142575 eV

  energy  without entropy=    -1173.63265630  energy(sigma->0) =    -1173.75704103

 dipolmoment           0.000000      0.000000      0.185981 electrons x Angstroem

 POSITION                                       TOTAL-FORCE (eV/Angst)
 -----------------------------------------------------------------------------------
      3.59409      8.66950      8.19308        -0.008503      0.007762     -0.001793
      7.60595      5.50753      8.21667        -0.003638      0.000738      0.006233
      7.65120      1.29472     11.18521         0.004364     -0.003917      0.002322
     -0.52201      7.76576     11.19297         0.007035     -0.006002      0.004837
     -0.49261      3.54619     14.27904        -0.097718      0.117883      0.050226
      3.56446      0.33572     14.27905         0.142458     -0.063220      0.014359
      1.18516      5.84434     17.41540        -0.009156      0.008228     -0.001219
      5.41430      2.50387     17.41009         0.014769     -0.014013      0.003597
      2.70992      5.41361      8.23603        -0.010370     -0.007864      0.001268
      4.69992      3.98075      8.18722         0.024748     -0.033572      0.036743
      8.69557      0.69031      8.43611         0.001124      0.001239      0.027189
     -1.32182      8.63802      8.46136        -0.004111      0.005216      0.016643
      0.88418      9.49993      9.04362        -0.014090      0.035538      0.009146
      8.97086      3.02715      9.21304         0.035902     -0.014669     -0.023595
      4.84052      6.14278      9.22306        -0.008073     -0.017929      0.039060
      2.74406      3.42749      9.67468         0.008936     -0.006802      0.023741
      4.74176      1.72578      9.71237         0.008281      0.010317     -0.043323
      0.65926      4.87171      9.59938        -0.005855      0.009468     -0.004460
      4.46840      7.73270     11.19779        -0.010091      0.029130      0.006170
      6.47895      6.14797     11.19502         0.023082     -0.019914     -0.004560
      0.64121      2.91425     11.18954         0.011589     -0.015925      0.018951
      2.67527      1.28799     11.15742        -0.019402     -0.002641      0.027928
      4.89401      2.08623     12.21905        -0.046272      0.016722      0.090949
      0.90541      5.24251     12.21905        -0.038025     -0.101209     -0.084716
      6.67623      8.43680     12.27078        -0.103637     -0.081036     -0.141741
      4.45559      5.63055     12.74699         0.018108     -0.010713      0.001899
      6.48968      3.99196     12.76827         0.066964      0.018255      0.100606
      2.39331      7.23352     12.76827        -0.006855      0.106620      0.060262
      8.54086      0.34808     14.25357        -0.008587     -0.115857     -0.398929
     -1.62449      8.39216     14.25357        -0.119190     -0.027699     -0.388291
      4.48377      3.51819     14.28324         0.019657     -0.052148      0.091158
      2.39331      5.17242     14.28324        -0.029691      0.061733      0.059825
      6.67624      4.33845     15.28318         0.104383      0.014762      0.250047
      2.68764      7.49472     15.28318        -0.009875      0.094438      0.289796
      0.83691      1.05761     15.33491         0.292745      0.371568      0.056586
      6.23782      7.88277     15.81111        -0.152644     -0.198217      0.155254
      8.27191      6.24418     15.83240        -0.019178     -0.214140      0.223238
      4.17554      9.48574     15.83240        -0.207028     -0.110252      0.251605
      0.42708      2.74977     17.28721        -0.008439     -0.007782      0.009748
      2.57946      1.04961     17.28839        -0.007637     -0.007397      0.007097
      6.22915      5.77819     17.33036         0.001344      0.007890      0.006969
      4.19005      7.39423     17.32820         0.012699     -0.009877      0.010612
      8.16363      6.89868     18.25213        -0.004034      0.005428      0.003712
      4.83564      9.53801     18.26210         0.011466     -0.003911     -0.012399
      2.62691      3.31212     18.33281        -0.025875     -0.037992      0.006822
      7.35296      9.29323     18.59558         0.017785      0.030345     -0.006964
     -0.04618      8.81064     18.78755         0.012924      0.012888     -0.004539
      8.59016      1.97737     18.78886         0.010122      0.021238     -0.006632
      3.60884      1.85248      7.40273        -0.059644      0.028833      0.039517
      6.77347      2.32887      8.11988        -0.024788      0.006992     -0.000118
      0.68111      7.04948      8.15605         0.022714     -0.021295      0.018354
      1.08177      1.46396      9.12922         0.010070      0.019381     -0.033769
      6.43204      8.14461      9.63341         0.013060      0.040902     -0.026796
      2.68563      6.05616     10.59795         0.046116     -0.075395      0.025131
      5.31764      4.00066     10.57623        -0.096362      0.029786      0.002137
      8.54660      4.54438     11.22478        -0.032086     -0.023452      0.011391
      2.39262      9.32979     11.19799         0.006399     -0.017394      0.029503
      2.71601      3.43224     12.49652         0.141274     -0.014152     -0.110542
      0.64238      0.81178     12.75065         0.080820      0.110201     -0.363914
      4.49826      8.29986     13.63825         0.048119     -0.027409      0.171307
      7.04361      6.28565     13.63825        -0.063481      0.015107      0.143350
      0.40335      6.75531     14.27722         0.042821     -0.052913     -0.110367
      6.48170      1.94537     14.27722        -0.087686      0.052398     -0.074999
      4.49825      5.68446     15.56064        -0.134846     -0.159750     -0.237659
      2.42462      3.06400     15.81477         0.269609      0.363379     -0.400326
      8.57128      0.97884     16.60259         0.045137     -0.076392      0.013346
     -1.01617      8.57084     16.60288        -0.085315      0.024227      0.017463
      2.26941      9.00775     17.54586        -0.016343      0.004182      0.002942
      8.23758      4.27396     17.54281         0.004883     -0.017025     -0.003306
      5.89624      7.45257     19.35257        -0.024504     -0.040894      0.043465
      4.11818      5.21443     18.76192         0.020338      0.025898     -0.004032
      1.19169      1.49971     19.45956         0.001181      0.002073      0.006487
 -----------------------------------------------------------------------------------
    total drift:                               -0.014258     -0.055850      0.094855
```

The whole job in r²SCAN+rVV10, with the crystal's run, took 152 minutes on a machine with 60 CPU cores. For each point the relaxation's driver returned the following. Its force is the largest on a free atom, after the crystal's are taken off.

| Point | Energy (eV) | Work added back (eV) | Largest force (eV/Å) | Surface energy (J/m²) | Expected further fall (J/m²) | Electronic cycles |
| --- | --- | --- | --- | --- | --- | --- |
| 1 | −1173.6971 | 0.0208 | 0.175 | 1.6417 | 0.0057 | 30 |
| 2 | −1173.7570 | 0.0101 | 0.040 | 1.6358 | 0.0002 | 5 |

At the lowest point, γ = (E_slab + W − N e_crystal)/2A = (−1173.7570 + (0.0101) − 72 × (−16.57236))/(2 × 95.32) = 0.10210 eV/Å², or 1.636 J/m². PET-MAD gave 1.738. The largest force on a held atom is 0.60 eV/Å. The relaxation ends here, since a further step is expected to gain under 0.004 J/m².

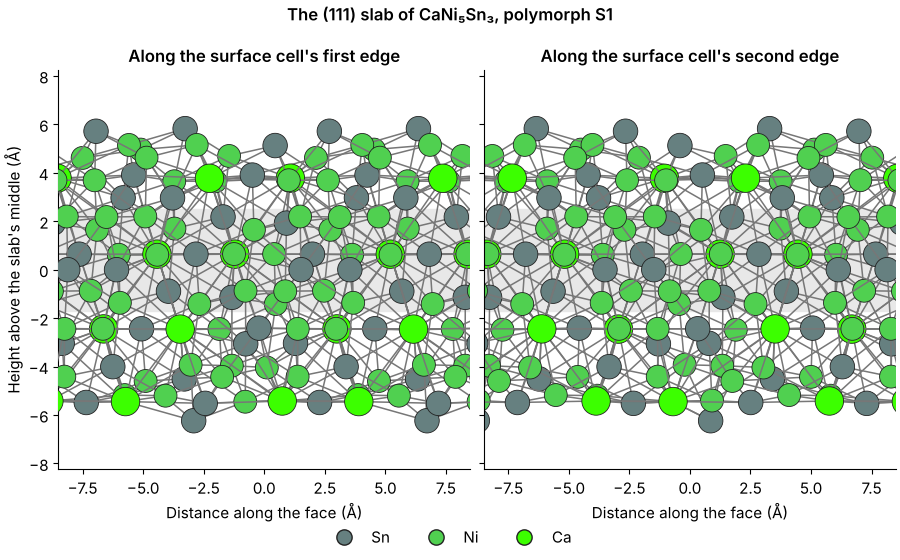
The (111) slab at its lowest point in DFT, seen edge on from two directions, with vacuum above and below. The grey band spans the atoms that were held where the crystal has them.

To test the thickness, the same cut is relaxed in PET-MAD with more repeats and a deeper skin of free atoms, in the cut's own symmetry. It returned:

| Atoms | Thickness (Å) | Energy (eV) | Crystal's energy per atom (eV) | γ (J/m²) |
| --- | --- | --- | --- | --- |
| 72 | 12.26 | −386.0430 | −5.648954 | 1.7382 |
| 90 | 15.32 | −487.8020 | −5.648954 | 1.7317 |

Once relaxed it has Sn outermost. The atom that moved most is Sn 72, by 1.86 Å. The atoms are numbered in the order of VASP's output. In the table x and y lie in the face and z is the height above the slab's middle, all in Å. The move is from the atom's place in the crystal, and a positive outward move is away from the middle. Neighbours are counted out to the bonds' cutoffs.

| Atom | x | y | z | Move | Outward | Neighbours in the crystal, as cut and relaxed |
| --- | --- | --- | --- | --- | --- | --- |
| Ca 1 | 3.594 | 8.669 | −5.445 | 0.052 | −0.042 | 23, 15, 15 |
| Ca 2 | 7.606 | 5.508 | −5.422 | 0.081 | −0.066 | 23, 14, 14 |
| Ca 3 | 7.651 | 1.295 | −2.453 | 0.042 | +0.030 | 23, 23, 23 |
| Ca 4 | −0.522 | 7.766 | −2.445 | 0.063 | +0.022 | 23, 23, 23 |
| Ca 5 | −0.493 | 3.546 | 0.641 | held |  | 23, 23, 23 |
| Ca 6 | 3.564 | 0.336 | 0.641 | held |  | 23, 23, 23 |
| Ca 7 | 1.185 | 5.844 | 3.777 | 0.135 | +0.072 | 23, 19, 18 |
| Ca 8 | 5.414 | 2.504 | 3.772 | 0.127 | +0.067 | 23, 18, 18 |
| Ni 9 | 2.710 | 5.414 | −5.402 | 0.127 | −0.111 | 11, 7, 7 |
| Ni 10 | 4.700 | 3.981 | −5.451 | 0.112 | −0.062 | 11, 8, 8 |
| Ni 11 | 8.696 | 0.690 | −5.202 | 0.284 | −0.281 | 11, 7, 7 |
| Ni 12 | −1.322 | 8.638 | −5.177 | 0.308 | −0.306 | 11, 7, 7 |
| Ni 13 | 0.884 | 9.500 | −4.595 | 0.126 | +0.111 | 10, 9, 9 |
| Ni 14 | 8.971 | 3.027 | −4.425 | 0.084 | −0.058 | 10, 8, 8 |
| Ni 15 | 4.841 | 6.143 | −4.415 | 0.070 | −0.016 | 10, 9, 9 |
| Ni 16 | 2.744 | 3.427 | −3.964 | 0.087 | +0.008 | 12, 11, 11 |
| Ni 17 | 4.742 | 1.726 | −3.926 | 0.038 | −0.008 | 11, 11, 11 |
| Ni 18 | 0.659 | 4.872 | −4.039 | 0.159 | +0.105 | 11, 10, 10 |
| Ni 19 | 4.468 | 7.733 | −2.440 | 0.018 | −0.008 | 11, 11, 11 |
| Ni 20 | 6.479 | 6.148 | −2.443 | 0.015 | −0.006 | 11, 11, 11 |
| Ni 21 | 0.641 | 2.914 | −2.449 | 0.043 | +0.030 | 11, 11, 11 |
| Ni 22 | 2.675 | 1.288 | −2.481 | 0.071 | +0.062 | 11, 11, 11 |
| Ni 23 | 4.894 | 2.086 | −1.419 | held |  | 10, 10, 10 |
| Ni 24 | 0.905 | 5.243 | −1.419 | held |  | 10, 10, 10 |
| Ni 25 | 6.676 | 8.437 | −1.367 | held |  | 10, 10, 10 |
| Ni 26 | 4.456 | 5.631 | −0.891 | held |  | 12, 12, 12 |
| Ni 27 | 6.490 | 3.992 | −0.870 | held |  | 11, 11, 11 |
| Ni 28 | 2.393 | 7.234 | −0.870 | held |  | 11, 11, 11 |
| Ni 29 | 8.541 | 0.348 | 0.615 | held |  | 11, 11, 11 |
| Ni 30 | −1.624 | 8.392 | 0.615 | held |  | 11, 11, 11 |
| Ni 31 | 4.484 | 3.518 | 0.645 | held |  | 11, 11, 11 |
| Ni 32 | 2.393 | 5.172 | 0.645 | held |  | 11, 11, 11 |
| Ni 33 | 6.676 | 4.338 | 1.645 | held |  | 10, 10, 10 |
| Ni 34 | 2.688 | 7.495 | 1.645 | held |  | 10, 10, 10 |
| Ni 35 | 0.837 | 1.058 | 1.697 | held |  | 10, 10, 10 |
| Ni 36 | 6.238 | 7.883 | 2.173 | held |  | 12, 12, 11 |
| Ni 37 | 8.272 | 6.244 | 2.194 | held |  | 11, 11, 11 |
| Ni 38 | 4.176 | 9.486 | 2.194 | held |  | 11, 11, 11 |
| Ni 39 | 0.427 | 2.750 | 3.649 | 0.153 | −0.030 | 11, 11, 10 |
| Ni 40 | 2.579 | 1.050 | 3.650 | 0.154 | −0.029 | 11, 10, 10 |
| Ni 41 | 6.229 | 5.778 | 3.692 | 0.041 | −0.017 | 11, 10, 10 |
| Ni 42 | 4.190 | 7.394 | 3.690 | 0.039 | −0.019 | 11, 10, 10 |
| Ni 43 | −1.733 | 6.899 | 4.614 | 0.437 | −0.095 | 10, 7, 8 |
| Ni 44 | 7.110 | −0.093 | 4.624 | 0.430 | −0.085 | 10, 7, 8 |
| Ni 45 | 2.627 | 3.312 | 4.695 | 0.067 | −0.066 | 10, 7, 7 |
| Ni 46 | −0.269 | −0.338 | 4.957 | 1.110 | −0.280 | 12, 8, 8 |
| Ni 47 | −0.046 | 8.811 | 5.149 | 0.390 | −0.109 | 11, 6, 7 |
| Ni 48 | 8.590 | 1.977 | 5.151 | 0.395 | −0.108 | 11, 7, 7 |
| Sn 49 | 3.609 | 1.852 | −6.236 | 0.183 | +0.107 | 10, 5, 5 |
| Sn 50 | 6.773 | 2.329 | −5.518 | 0.092 | +0.029 | 10, 7, 7 |
| Sn 51 | 0.681 | 7.049 | −5.482 | 0.046 | −0.007 | 10, 7, 7 |
| Sn 52 | 1.082 | 1.464 | −4.509 | 0.441 | +0.303 | 10, 9, 9 |
| Sn 53 | 6.432 | 8.145 | −4.005 | 0.086 | +0.053 | 10, 10, 10 |
| Sn 54 | 2.686 | 6.056 | −3.040 | 0.040 | −0.024 | 10, 10, 10 |
| Sn 55 | 5.318 | 4.001 | −3.062 | 0.065 | −0.002 | 10, 10, 10 |
| Sn 56 | 8.547 | 4.544 | −2.413 | 0.052 | −0.012 | 10, 10, 10 |
| Sn 57 | 2.393 | 9.330 | −2.440 | 0.036 | +0.015 | 10, 10, 10 |
| Sn 58 | 2.716 | 3.432 | −1.142 | held |  | 10, 10, 10 |
| Sn 59 | 0.642 | 0.812 | −0.888 | held |  | 10, 10, 10 |
| Sn 60 | 4.498 | 8.300 | 0.000 | held |  | 10, 10, 10 |
| Sn 61 | 7.044 | 6.286 | 0.000 | held |  | 10, 10, 10 |
| Sn 62 | 0.403 | 6.755 | 0.639 | held |  | 10, 10, 10 |
| Sn 63 | 6.482 | 1.945 | 0.639 | held |  | 10, 10, 10 |
| Sn 64 | 4.498 | 5.684 | 1.922 | held |  | 10, 10, 10 |
| Sn 65 | 2.425 | 3.064 | 2.177 | held |  | 10, 10, 10 |
| Sn 66 | 8.571 | 0.979 | 2.964 | 0.117 | −0.100 | 10, 10, 10 |
| Sn 67 | −1.016 | 8.571 | 2.965 | 0.118 | −0.099 | 10, 10, 10 |
| Sn 68 | 2.269 | 9.008 | 3.908 | 0.221 | +0.205 | 10, 9, 9 |
| Sn 69 | 8.238 | 4.274 | 3.905 | 0.217 | +0.201 | 10, 9, 9 |
| Sn 70 | 5.896 | 7.453 | 5.714 | 0.955 | +0.728 | 10, 6, 5 |
| Sn 71 | 4.118 | 5.214 | 5.124 | 0.179 | −0.117 | 10, 5, 5 |
| Sn 72 | 1.192 | 1.500 | 5.821 | 1.859 | −0.307 | 10, 5, 6 |

These are the cut slab's bonds that have an atom within 2 Å of the outermost ones, with the same pairs of atoms after relaxing.

| Bond | Count | Mean and range as cut (Å) | Relaxed (Å) |
| --- | --- | --- | --- |
| Ca–Ca | 5 | 4.784 (4.20 to 5.17) | 4.744 (4.13 to 5.17) |
| Ca–Ni | 22 | 3.176 (3.01 to 3.31) | 3.175 (2.94 to 3.50) |
| Ni–Ni | 30 | 2.579 (2.55 to 2.67) | 2.576 (2.40 to 3.43) |
| Ni–Sn | 60 | 2.597 (2.51 to 2.81) | 2.598 (2.40 to 3.58) |
| Ca–Sn | 24 | 3.417 (3.33 to 3.67) | 3.485 (3.22 to 4.80) |

No surface stress is taken from this slab, since a held atom is under more than 0.5 eV/Å or has lost a neighbour.

By Tersoff and Hamann's rule, an STM's current follows the density of the states between the Fermi level and the bias, at the tip. The tip is set to follow the density that those states have on average 2.5 Å above the outermost atom, or 8 times their largest near 5 Å if that is more. From VASP's partial densities the program returned:

| States | Window on the slab's zero (eV) | Levels in it | Density followed (e/Å³) | Lowest and highest tip (Å) | Corrugation (Å) |
| --- | --- | --- | --- | --- | --- |
| filled | 0.46 to 0.96 | 148 | 1.43e−04 | 1.18 and 3.11 | 1.93 |
| empty | 0.96 to 1.46 | 103 | 2.15e−04 | 1.30 and 3.24 | 1.94 |

The tip is kept between −2.0 and 5 Å. An image that rests on few levels depends on the k-mesh.

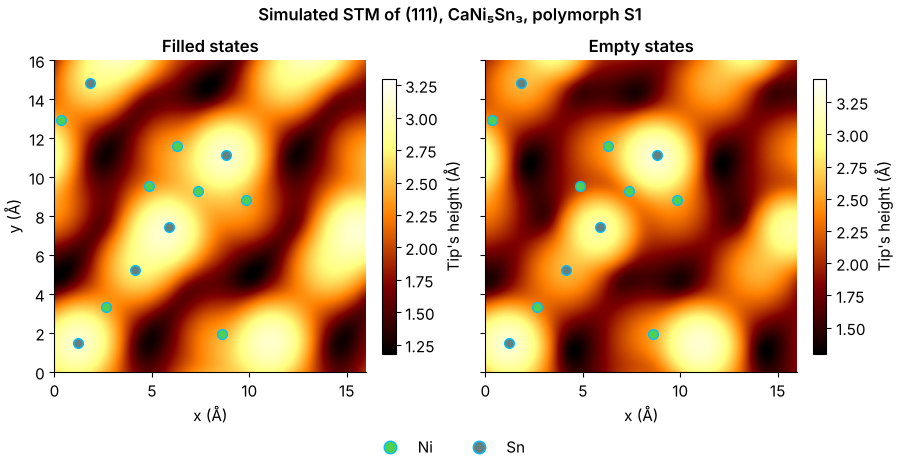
The (111) slab's upper side in a simulated constant-current STM, from its filled and empty states within 0.5 eV of the Fermi level. Heights are from the outermost atom, and the atoms within 1.2 Å of that are marked up to x = 10 Å.

### What the slabs give

| Face | DFT (J/m²) | PET-MAD (J/m²) | Ratio | 2γ in DFT (meV/Å²) |
| --- | --- | --- | --- | --- |
| (100) | 1.240 | 1.336 | 0.93 | 154.8 |
| (001) | 1.516 | 1.650 | 0.92 | 189.2 |
| (111) | 1.636 | 1.738 | 0.94 | 204.2 |

The errors of (100) in J/m² are 0.002 for further relaxation and 0.004 for the thickness, which combine as √(0.002² + 0.004²) = 0.004 (rounded up to 0.01). The errors of (001) in J/m² are 0.003 for further relaxation and 0.000 for the thickness, which combine as √(0.003² + 0.000²) = 0.003 (rounded up to 0.01). The errors of (111) in J/m² are 0.000 for further relaxation and 0.006 for the thickness, which combine as √(0.000² + 0.006²) = 0.006. The error bars cover further relaxation and the thickness. They don't cover the mesh or the functional's own error.

The least work that parts the crystal along (100) is that of making two faces, 2γ = 2.480 J/m². A real crack takes more.

### Result

Of the 3 faces calculated in r²SCAN+rVV10, the lowest is (100) at 1.24 ± 0.01 J/m², with Sn outermost. Its cut breaks 4 Ni–Sn bonds, 6 Ca–Sn bonds, 6 Ca–Ni bonds and 2 Ca–Ca bonds in each surface cell. Making two such faces takes 2γ = 2.48 J/m², or 155 meV/Å². Next come (001) at 1.52 ± 0.01 and (111) at 1.64 ± 0.01 J/m². PET-MAD gives 1.34, 1.65 and 1.74 for these. The error bars cover further relaxation and the thickness. They don't cover the mesh or the functional's own error. In PET-MAD the 11 faces run from 1.34 to 1.78 J/m².

By PET-MAD's energies the equilibrium crystal has the most area on (100) (47% of its area), (221) (13%) and (001) (10%), with a mean of 1.52 J/m².

### Limits

The faces are clean, in vacuum and at 0 K, and have the crystal's own composition. A rearrangement that one shake missed, a reconstruction in a larger cell, another termination or adsorbed molecules could lower them. The two sides of (001) differ, so its energy is their mean. The two sides of (111) differ, so its energy is their mean.

Further known sources of error: the slab's atoms that were held still.

